# Simulated properties of Sn4B6Pb5O18, polymorph S83

The nominal charges in Sn4B6Pb5O18 are Sn +2, B +3, Pb +2 and O -2. A structure search gave the polymorphs and their orderings their names. “The learned potential” is the interatomic potential of that search. Our DFT code, like VASP, is a plane-wave DFT code. These logs supplement a report on the compound, whose other calculations supply the inputs that aren't derived here.

S83, an ordered state, as relaxed in r²SCAN+rVV10 with no U, in fractional coordinates:
P1; a 5.027, b 10.030, c 11.127, α 101.8, β 102.5, γ 90.2
Sn 0.851 0.856 0.191
Sn 0.466 0.791 0.443
Sn 0.508 0.190 0.523
Sn 0.646 0.436 0.787
B 0.158 0.621 0.848
B 0.749 0.172 0.964
B 0.257 0.833 0.027
B 0.414 0.496 0.307
B 0.921 0.159 0.358
B 0.040 0.829 0.630
Pb 0.818 0.472 0.133
Pb 0.992 0.494 0.517
Pb 0.646 0.844 0.818
Pb 0.149 0.139 0.771
Pb 0.321 0.166 0.152
O 0.689 0.247 0.073
O 0.321 0.717 0.946
O 0.241 0.413 0.207
O 0.691 0.487 0.318
O 0.283 0.536 0.769
O 0.881 0.618 0.829
O 0.312 0.589 0.392
O 0.991 0.054 0.273
O 0.289 0.829 0.599
O 0.824 0.742 0.561
O 0.996 0.869 0.028
O 0.473 0.913 0.104
O 0.016 0.915 0.741
O 0.621 0.395 0.596
O 0.012 0.182 0.949
O 0.555 0.085 0.877
O 0.654 0.182 0.362
O 0.123 0.247 0.440
Sn has 3 O at 2.05–2.13 Å; B has 3 O at 1.36–1.40 Å; Pb has 3 to 6 O at 2.20–2.81 Å (uncounted ones from 2.84).
By those neighbours, the Sn polyhedra share corners with one another and form isolated groups; the B polyhedra share corners with one another and form isolated groups; the Pb polyhedra share corners with one another and form chains. All the bonds between cations and anions together form sheets.

A calculation below may use another cell or other axes, or relax the structure again.

## Charges and bonding of Sn4B6Pb5O18 in polymorph S83

It is one ordered structure, in space group P1.

Bader's analysis divides space at the surfaces across which the electron density has no gradient, so that each nucleus has a basin. The basins were found in the density of all electrons, rebuilt from the projector-augmented waves, with the weights of Yu and Trinkle in critic2. The smooth valence density was then added up in them, since a grid can't resolve the cusps at the nuclei.

The cell has 33 atoms, and these vectors in Å, which fix the axes x, y and z and all fractional coordinates: a₁ = (5.0266, -0.0024, -0.0055); a₂ = (-0.0264, 10.0295, 0.0866); a₃ = (-2.4034, -2.3718, 10.6021). The density is that of r²SCAN+rVV10 in VASP at 600 eV, on a 4×2×2 mesh of k-points, and is tabulated on a grid of 72×144×160 points.

```
       N       E                     dE             d eps       ncg     rms          rms(c)
DAV:   1    -0.586196907186E+03   -0.58620E+03   -0.70038E+00  7032   0.327E+01    0.243E+00
DAV:   2    -0.586244064570E+03   -0.47157E-01   -0.79367E-01  7728   0.916E+00    0.129E+00
DAV:   3    -0.586260251976E+03   -0.16187E-01   -0.16239E-01  7728   0.543E+00    0.481E-01
DAV:   4    -0.586265376925E+03   -0.51249E-02   -0.35169E-02  7728   0.181E+00    0.400E-01
DAV:   5    -0.586266183802E+03   -0.80688E-03   -0.68226E-03  7728   0.778E-01    0.232E-01
DAV:   6    -0.586265940980E+03    0.24282E-03   -0.33869E-03  7440   0.832E-01    0.521E-02
DAV:   7    -0.586265917735E+03    0.23245E-04   -0.75859E-04  7584   0.284E-01    0.205E-02
DAV:   8    -0.586265860497E+03    0.57237E-04   -0.16883E-04  4800   0.134E-01    0.138E-02
DAV:   9    -0.586265829102E+03    0.31395E-04   -0.58937E-05  4280   0.103E-01    0.452E-03
DAV:  10    -0.586265811721E+03    0.17382E-04   -0.18445E-05  3592   0.738E-02    0.178E-03
DAV:  11    -0.586265811425E+03    0.29528E-06   -0.69850E-06  3088   0.554E-02
   1 F= -.58626581E+03 E0= -.58626581E+03  d E =-.174112E-61
```

This is critic2's table, with the atoms in order of atomic number. Volumes are in bohr³, each of 0.14818 Å³. The last column has the valence electrons in each basin, and the columns cp, ncp and mult, which label the sites, aren't used. Nor are Pop and Lap, the sums of the whole density and its Laplacian, which the cusps spoil.

```
* Integrated atomic properties
# Integrable properties 1 to 4
# Id   cp   ncp   Name  Z   mult     Volume            Pop             Lap          electrons
  1    1    1      B    5   --   1.21813441E+01  2.60122281E+00  2.11740621E-01  6.16469498E-01
  2    2    2      B    5   --   1.12561739E+01  2.62397829E+00 -1.18248895E-01  6.25922089E-01
  3    3    3      B    5   --   1.18738757E+01  2.60691489E+00  4.20737535E-02  6.15544289E-01
  4    4    4      B    5   --   1.20122181E+01  2.61723496E+00 -1.33847812E-01  6.24807756E-01
  5    5    5      B    5   --   1.20800236E+01  2.61259897E+00 -2.33470787E-02  6.19034155E-01
  6    6    6      B    5   --   1.22605829E+01  2.62145835E+00  1.33501935E-01  6.27896554E-01
  7    7    7      O    8   --   1.06404625E+02  9.41968419E+00  3.67785558E+00  7.46951880E+00
  8    8    8      O    8   --   1.17123814E+02  9.64711713E+00  9.14376359E-01  7.63581212E+00
  9    9    9      O    8   --   1.15719003E+02  9.43772866E+00 -2.09381674E+00  7.46633398E+00
  10   10   10     O    8   --   1.05646445E+02  9.50316690E+00  3.22424264E+00  7.46244694E+00
  11   11   11     O    8   --   1.17394710E+02  9.51039542E+00  7.72082463E-01  7.51853562E+00
  12   12   12     O    8   --   1.08717302E+02  9.48207906E+00  2.30774505E-02  7.50204676E+00
  13   13   13     O    8   --   1.10489681E+02  9.48576523E+00  9.06574626E-01  7.49980908E+00
  14   14   14     O    8   --   1.13393717E+02  9.48098685E+00 -2.49991930E+00  7.50661114E+00
  15   15   15     O    8   --   1.16676627E+02  9.50926783E+00 -2.91353635E-01  7.51707442E+00
  16   16   16     O    8   --   1.09655153E+02  9.51293816E+00 -8.66091082E-02  7.50656421E+00
  17   17   17     O    8   --   1.05606688E+02  9.47987447E+00 -6.93154248E-01  7.50376537E+00
  18   18   18     O    8   --   1.09047803E+02  9.47004115E+00  7.22213853E-01  7.49801817E+00
  19   19   19     O    8   --   1.04499241E+02  9.45208635E+00 -7.86681645E-02  7.45847025E+00
  20   20   20     O    8   --   1.10739875E+02  9.27175856E+00 -1.43663572E+00  7.29172591E+00
  21   21   21     O    8   --   1.08700862E+02  9.49242325E+00 -5.37042087E-01  7.47217734E+00
  22   22   22     O    8   --   1.06463818E+02  9.50392149E+00  6.47503058E-01  7.48132309E+00
  23   23   23     O    8   --   1.06488219E+02  9.54814366E+00  4.73231948E-01  7.49893362E+00
  24   24   24     O    8   --   1.09339695E+02  9.45799865E+00 -2.04932902E-01  7.48999348E+00
  25   25   25     Sn   50  --   1.87511058E+02  4.67813926E+01  3.99255630E-01  1.26264779E+01
  26   26   26     Sn   50  --   1.90078689E+02  4.71674021E+01 -4.35421627E-01  1.26270412E+01
  27   27   27     Sn   50  --   1.80625359E+02  4.64636448E+01 -4.95000005E-01  1.26691461E+01
  28   28   28     Sn   50  --   1.72060339E+02  4.70770373E+01  9.04929378E-01  1.26482939E+01
  29   29   29     Pb   82  --   2.02167321E+02  9.01928955E+01 -5.42041038E+00  1.46903004E+01
  30   30   30     Pb   82  --   1.50611010E+02  7.47456007E+01  1.90557488E+00  1.45070710E+01
  31   31   31     Pb   82  --   1.45231311E+02  7.38614527E+01  1.23251697E-01  1.45113699E+01
  32   32   32     Pb   82  --   1.89151892E+02  7.79394539E+01 -1.63313119E+00  1.47170610E+01
  33   33   33     Pb   82  --   1.41808688E+02  8.47546681E+01  1.10005302E+00  1.44944047E+01
------------------------------------------------------------------------------------------------
  Sum                            3.61301716E+03  7.75332333E+02 -1.46092027E-11  2.62000001E+02
```

critic2 took 7.7 s, reading the grids included, with 16 threads (Intel(R) Xeon(R) Processor).

The basins hold 262.000 of the cell's 262 valence electrons, and fill 535.39 of its 535.39 Å³. An atom's charge is the valence count that the calculation gives it, less the electrons N in its basin. Its radius is that of a sphere of the basin's volume.

| Site | Atoms | Fractional position | Valence | N | Charge (e) | Volume (Å³) | Radius (Å) |
| --- | --- | --- | --- | --- | --- | --- | --- |
| Sn1 | 1 | 0.851 0.856 0.191 | 14 | 12.627 | +1.373 | 27.79 | 1.88 |
| Sn2 | 1 | 0.466 0.791 0.443 | 14 | 12.627 | +1.373 | 28.17 | 1.89 |
| Sn3 | 1 | 0.508 0.190 0.523 | 14 | 12.669 | +1.331 | 26.77 | 1.86 |
| Sn4 | 1 | 0.646 0.436 0.787 | 14 | 12.648 | +1.352 | 25.50 | 1.83 |
| B1 | 1 | 0.158 0.621 0.848 | 3 | 0.617 | +2.383 | 1.81 | 0.76 |
| B2 | 1 | 0.749 0.172 0.964 | 3 | 0.626 | +2.374 | 1.67 | 0.74 |
| B3 | 1 | 0.257 0.833 0.027 | 3 | 0.616 | +2.385 | 1.76 | 0.75 |
| B4 | 1 | 0.414 0.496 0.307 | 3 | 0.625 | +2.375 | 1.78 | 0.75 |
| B5 | 1 | 0.921 0.159 0.358 | 3 | 0.619 | +2.381 | 1.79 | 0.75 |
| B6 | 1 | 0.040 0.829 0.630 | 3 | 0.628 | +2.372 | 1.82 | 0.76 |
| Pb1 | 1 | 0.818 0.472 0.133 | 16 | 14.690 | +1.310 | 29.96 | 1.93 |
| Pb2 | 1 | 0.992 0.494 0.517 | 16 | 14.507 | +1.493 | 22.32 | 1.75 |
| Pb3 | 1 | 0.646 0.844 0.818 | 16 | 14.511 | +1.489 | 21.52 | 1.73 |
| Pb4 | 1 | 0.149 0.139 0.771 | 16 | 14.717 | +1.283 | 28.03 | 1.88 |
| Pb5 | 1 | 0.321 0.166 0.152 | 16 | 14.494 | +1.506 | 21.01 | 1.71 |
| O1 | 1 | 0.689 0.247 0.073 | 6 | 7.470 | -1.470 | 15.77 | 1.56 |
| O2 | 1 | 0.321 0.717 0.946 | 6 | 7.636 | -1.636 | 17.36 | 1.61 |
| O3 | 1 | 0.241 0.413 0.207 | 6 | 7.466 | -1.466 | 17.15 | 1.60 |
| O4 | 1 | 0.691 0.487 0.318 | 6 | 7.462 | -1.462 | 15.66 | 1.55 |
| O5 | 1 | 0.283 0.536 0.769 | 6 | 7.519 | -1.519 | 17.40 | 1.61 |
| O6 | 1 | 0.881 0.618 0.829 | 6 | 7.502 | -1.502 | 16.11 | 1.57 |
| O7 | 1 | 0.312 0.589 0.392 | 6 | 7.500 | -1.500 | 16.37 | 1.58 |
| O8 | 1 | 0.991 0.054 0.273 | 6 | 7.507 | -1.507 | 16.80 | 1.59 |
| O9 | 1 | 0.289 0.829 0.599 | 6 | 7.517 | -1.517 | 17.29 | 1.60 |
| O10 | 1 | 0.824 0.742 0.561 | 6 | 7.507 | -1.507 | 16.25 | 1.57 |
| O11 | 1 | 0.996 0.869 0.028 | 6 | 7.504 | -1.504 | 15.65 | 1.55 |
| O12 | 1 | 0.473 0.912 0.104 | 6 | 7.498 | -1.498 | 16.16 | 1.57 |
| O13 | 1 | 0.016 0.915 0.741 | 6 | 7.458 | -1.458 | 15.49 | 1.55 |
| O14 | 1 | 0.621 0.395 0.596 | 6 | 7.292 | -1.292 | 16.41 | 1.58 |
| O15 | 1 | 0.012 0.182 0.949 | 6 | 7.472 | -1.472 | 16.11 | 1.57 |
| O16 | 1 | 0.555 0.085 0.877 | 6 | 7.481 | -1.481 | 15.78 | 1.56 |
| O17 | 1 | 0.654 0.182 0.362 | 6 | 7.499 | -1.499 | 15.78 | 1.56 |
| O18 | 1 | 0.123 0.247 0.440 | 6 | 7.490 | -1.490 | 16.20 | 1.57 |

For an error bar the charges were found again in r²SCAN with lighter settings: 500 eV, a 3×1×1 mesh, a grid of 60×120×144 points and no rVV10.

```
* Integrated atomic properties
# Integrable properties 1 to 4
# Id   cp   ncp   Name  Z   mult     Volume            Pop             Lap          electrons
  1    1    1      B    5   --   1.23494667E+01  2.60728457E+00 -2.67743167E-01  6.28183829E-01
  2    2    2      B    5   --   1.14915743E+01  2.64399661E+00  3.14401213E-02  6.38961567E-01
  3    3    3      B    5   --   1.19814026E+01  2.61556563E+00 -1.88663356E-02  6.24457678E-01
  4    4    4      B    5   --   1.22119691E+01  2.62306003E+00  1.39615424E-01  6.37164178E-01
  5    5    5      B    5   --   1.22279880E+01  2.62015227E+00  1.10442620E-01  6.29134632E-01
  6    6    6      B    5   --   1.24602763E+01  2.61656299E+00  4.14593297E-03  6.40038056E-01
  7    7    7      O    8   --   1.06356974E+02  9.38811241E+00  7.32785242E-01  7.46639541E+00
  8    8    8      O    8   --   1.17239026E+02  9.74187301E+00 -3.05130900E+00  7.63138826E+00
  9    9    9      O    8   --   1.15306323E+02  9.37363723E+00  2.86924914E+00  7.46189706E+00
  10   10   10     O    8   --   1.05730221E+02  9.36487039E+00  2.40065559E+00  7.46146354E+00
  11   11   11     O    8   --   1.16862896E+02  9.49238541E+00  8.99008071E-01  7.51411659E+00
  12   12   12     O    8   --   1.08247211E+02  9.49215228E+00 -3.02881882E-01  7.49844800E+00
  13   13   13     O    8   --   1.10254165E+02  9.44325949E+00  1.66300390E-01  7.49626738E+00
  14   14   14     O    8   --   1.13144929E+02  9.41342052E+00 -2.00084768E+00  7.50453886E+00
  15   15   15     O    8   --   1.16865802E+02  9.43789323E+00 -2.02902905E-01  7.51375504E+00
  16   16   16     O    8   --   1.09514729E+02  9.49136723E+00  9.81261453E-01  7.50215529E+00
  17   17   17     O    8   --   1.05739156E+02  9.50661916E+00 -6.97211663E-01  7.50022121E+00
  18   18   18     O    8   --   1.08882234E+02  9.41979427E+00 -6.19434181E-02  7.49447223E+00
  19   19   19     O    8   --   1.04320309E+02  9.57759423E+00  9.14577912E-01  7.45539775E+00
  20   20   20     O    8   --   1.10856079E+02  9.24423873E+00 -2.70074039E+00  7.29582806E+00
  21   21   21     O    8   --   1.08958935E+02  9.47513338E+00  2.47935233E+00  7.46757909E+00
  22   22   22     O    8   --   1.06209788E+02  9.49731329E+00 -4.89563753E-01  7.47837953E+00
  23   23   23     O    8   --   1.06480353E+02  9.63334043E+00 -1.37430854E+00  7.49372688E+00
  24   24   24     O    8   --   1.09212506E+02  9.40602858E+00  1.02668753E+00  7.48725061E+00
  25   25   25     Sn   50  --   1.87749847E+02  4.73171391E+01 -8.07776658E-01  1.26273524E+01
  26   26   26     Sn   50  --   1.90458289E+02  6.44081816E+01  3.05553459E+00  1.26270192E+01
  27   27   27     Sn   50  --   1.80964087E+02  4.66483338E+01 -5.79476813E-01  1.26709173E+01
  28   28   28     Sn   50  --   1.72603236E+02  4.65285620E+01  1.73878642E+00  1.26513943E+01
  29   29   29     Pb   82  --   2.02231834E+02  7.76760055E+01 -4.24968704E+00  1.46862876E+01
  30   30   30     Pb   82  --   1.50374006E+02  7.35263391E+01 -5.73306306E-01  1.45008982E+01
  31   31   31     Pb   82  --   1.45181760E+02  7.82294650E+01  1.86681516E+00  1.45086997E+01
  32   32   32     Pb   82  --   1.88830467E+02  8.08979868E+01  4.10430347E-01  1.47140760E+01
  33   33   33     Pb   82  --   1.41719325E+02  8.31002672E+01 -2.44852274E+00  1.44921292E+01
------------------------------------------------------------------------------------------------
  Sum                            3.61301716E+03  7.84457936E+02  7.63122898E-12  2.61999995E+02
```

critic2 took 3.5 s, reading the grids included, with 16 threads (Intel(R) Xeon(R) Processor @ 2.80GHz).

Then they were found with those settings in the hybrid HSE06.

```
       N       E                     dE             d eps       ncg     rms          rms(c)
DAV:   1    -0.271141325799E+03   -0.27114E+03   -0.14552E+01  1040   0.419E+01    0.301E+00
DAV:   2    -0.271208866338E+03   -0.67541E-01   -0.20136E+00  1216   0.154E+01    0.247E+00
DAV:   3    -0.271097567645E+03    0.11130E+00   -0.21617E-01  1120   0.577E+00    0.162E+00
DAV:   4    -0.271056080220E+03    0.41487E-01   -0.81912E-02  1016   0.354E+00    0.107E+00
DAV:   5    -0.271041616652E+03    0.14464E-01   -0.33238E-02   920   0.194E+00    0.706E-01
DAV:   6    -0.271036324263E+03    0.52924E-02   -0.11512E-02   792   0.114E+00    0.482E-01
DAV:   7    -0.271034373345E+03    0.19509E-02   -0.56763E-03   752   0.781E-01    0.331E-01
DAV:   8    -0.271033606889E+03    0.76646E-03   -0.18041E-03   552   0.522E-01    0.236E-01
DAV:   9    -0.271033241279E+03    0.36561E-03   -0.65412E-04   400   0.415E-01    0.171E-01
DAV:  10    -0.271033083917E+03    0.15736E-03   -0.57463E-04   376   0.406E-01    0.126E-01
DAV:  11    -0.271033031102E+03    0.52816E-04   -0.54482E-04   376   0.392E-01    0.925E-02
DAV:  12    -0.271033029074E+03    0.20278E-05   -0.50498E-04   376   0.406E-01    0.685E-02
DAV:  13    -0.271033053530E+03   -0.24456E-04   -0.47408E-04   376   0.362E-01    0.502E-02
DAV:  14    -0.271033086239E+03   -0.32709E-04   -0.41655E-04   376   0.375E-01
   1 F= -.27103309E+03 E0= -.27103309E+03  d E =-.700667E-21
```

```
* Integrated atomic properties
# Integrable properties 1 to 4
# Id   cp   ncp   Name  Z   mult     Volume            Pop             Lap          electrons
  1    1    1      B    5   --   1.26171912E+01  2.62301304E+00 -2.62543820E-01  6.43765643E-01
  2    2    2      B    5   --   1.17391295E+01  2.65999195E+00  4.67543658E-02  6.54789653E-01
  3    3    3      B    5   --   1.22435162E+01  2.63128081E+00 -1.75135909E-02  6.40029616E-01
  4    4    4      B    5   --   1.24563207E+01  2.63866084E+00  1.31593755E-01  6.52633823E-01
  5    5    5      B    5   --   1.24877014E+01  2.63601357E+00  1.07879677E-01  6.44857893E-01
  6    6    6      B    5   --   1.26991068E+01  2.63225513E+00 -1.86183610E-03  6.55611767E-01
  7    7    7      O    8   --   1.07105669E+02  9.39931492E+00  7.71541030E-01  7.47720687E+00
  8    8    8      O    8   --   1.17422523E+02  9.73777573E+00 -2.23601678E+00  7.62745487E+00
  9    9    9      O    8   --   1.16316637E+02  9.38571729E+00  2.64612859E+00  7.47382110E+00
  10   10   10     O    8   --   1.06368900E+02  9.37561565E+00  2.73975181E+00  7.47194934E+00
  11   11   11     O    8   --   1.17311036E+02  9.49814824E+00  1.05717124E+00  7.51982689E+00
  12   12   12     O    8   --   1.08497683E+02  9.49657720E+00 -3.06024677E-01  7.50278127E+00
  13   13   13     O    8   --   1.10575600E+02  9.44877257E+00 -8.70844718E-02  7.50167102E+00
  14   14   14     O    8   --   1.13437382E+02  9.41835438E+00 -2.09535264E+00  7.50936924E+00
  15   15   15     O    8   --   1.17301623E+02  9.44470728E+00  4.73340362E-01  7.52049080E+00
  16   16   16     O    8   --   1.09928246E+02  9.49768793E+00  8.32905622E-01  7.50841168E+00
  17   17   17     O    8   --   1.06089690E+02  9.51205284E+00 -7.04720128E-01  7.50556797E+00
  18   18   18     O    8   --   1.09206727E+02  9.42497957E+00  4.37224580E-01  7.49955118E+00
  19   19   19     O    8   --   1.05067032E+02  9.58925722E+00  8.18200938E-01  7.46685843E+00
  20   20   20     O    8   --   1.11789786E+02  9.26410186E+00 -2.39825824E+00  7.31554901E+00
  21   21   21     O    8   --   1.09756945E+02  9.48735398E+00  2.78572332E+00  7.47946181E+00
  22   22   22     O    8   --   1.06838991E+02  9.50788922E+00 -2.22958653E-01  7.48858221E+00
  23   23   23     O    8   --   1.06783889E+02  9.63856510E+00 -1.31001294E+00  7.49884075E+00
  24   24   24     O    8   --   1.09624140E+02  9.41294143E+00  7.32781792E-01  7.49395437E+00
  25   25   25     Sn   50  --   1.87612600E+02  4.73031958E+01 -7.61385956E-01  1.26141320E+01
  26   26   26     Sn   50  --   1.90325339E+02  6.43948367E+01  2.55735872E+00  1.26143373E+01
  27   27   27     Sn   50  --   1.81050989E+02  4.66363879E+01  9.13414536E-02  1.26592535E+01
  28   28   28     Sn   50  --   1.72416682E+02  4.65148355E+01  1.62515641E+00  1.26379435E+01
  29   29   29     Pb   82  --   2.00411315E+02  7.76434515E+01 -4.56495404E+00  1.46543953E+01
  30   30   30     Pb   82  --   1.47996215E+02  7.34868496E+01 -4.43966112E-01  1.44614273E+01
  31   31   31     Pb   82  --   1.42937812E+02  7.81894626E+01 -1.02982657E-01  1.44688903E+01
  32   32   32     Pb   82  --   1.87129533E+02  8.08665864E+01 -3.30357471E-01  1.46832156E+01
  33   33   33     Pb   82  --   1.39471214E+02  8.30611701E+01 -2.00885964E+00  1.44533628E+01
------------------------------------------------------------------------------------------------
  Sum                            3.61301716E+03  7.84457804E+02 -1.30522260E-11  2.61999995E+02
```

The error bar is the root of the sum of the squares of the two changes in each element's mean. It covers the settings and the choice between these two functionals, and not the choice of how to divide space.

| Element | First run (e) | Lighter settings (e) | HSE06 (e) | ± |
| --- | --- | --- | --- | --- |
| Sn | +1.357 | +1.356 | +1.369 | 0.013 |
| B | +2.378 | +2.367 | +2.351 | 0.019 |
| Pb | +1.416 | +1.420 | +1.456 | 0.036 |
| O | -1.488 | -1.485 | -1.492 | 0.008 |

Hirshfeld's rule divides space otherwise. It shares the density at each point among the atoms in proportion to their free, neutral densities, and usually gives smaller charges. Here it was applied to the smooth valence density of the first run.

```
* Integrated atomic properties
# Integrable properties 1 to 4
# Id   cp   ncp   Name  Z   mult     Volume            Pop             Lap          electrons
  1    1    1      B    5   --   8.50773410E+01  4.75038023E+00  4.03371630E+00  2.78613788E+00
  2    2    2      B    5   --   7.72013338E+01  4.81269136E+00  4.03289489E+00  2.83402242E+00
  3    3    3      B    5   --   8.20938369E+01  4.75558661E+00  4.02354409E+00  2.78421003E+00
  4    4    4      B    5   --   8.13675805E+01  4.79268628E+00  4.02345532E+00  2.81976334E+00
  5    5    5      B    5   --   8.26779870E+01  4.78033247E+00  4.02793909E+00  2.80688071E+00
  6    6    6      B    5   --   8.12836146E+01  4.79127562E+00  3.99539685E+00  2.81728044E+00
  7    7    7      O    8   --   5.95193807E+01  8.26819585E+00 -2.62828941E+00  6.30815116E+00
  8    8    8      O    8   --   6.10656390E+01  8.24363997E+00 -2.96417185E+00  6.21979406E+00
  9    9    9      O    8   --   6.18694693E+01  8.29186990E+00 -2.60803000E+00  6.31043006E+00
  10   10   10     O    8   --   5.95977082E+01  8.35622853E+00 -2.63096486E+00  6.30542977E+00
  11   11   11     O    8   --   6.19826504E+01  8.30932462E+00 -2.67210033E+00  6.30729534E+00
  12   12   12     O    8   --   5.96865310E+01  8.28646356E+00 -2.68366637E+00  6.29612689E+00
  13   13   13     O    8   --   6.07831588E+01  8.29995734E+00 -2.67381629E+00  6.30428075E+00
  14   14   14     O    8   --   6.12101506E+01  8.28963312E+00 -2.67611242E+00  6.30505812E+00
  15   15   15     O    8   --   6.14577692E+01  8.30944438E+00 -2.69130016E+00  6.30724317E+00
  16   16   16     O    8   --   6.01443987E+01  8.32039469E+00 -2.70761508E+00  6.30439837E+00
  17   17   17     O    8   --   5.89320950E+01  8.28224735E+00 -2.69291897E+00  6.29637154E+00
  18   18   18     O    8   --   5.99652054E+01  8.27714018E+00 -2.68224824E+00  6.29490864E+00
  19   19   19     O    8   --   5.87095017E+01  8.30595232E+00 -2.64335479E+00  6.30263735E+00
  20   20   20     O    8   --   6.32741283E+01  8.36187105E+00 -2.34708748E+00  6.37610858E+00
  21   21   21     O    8   --   6.08527282E+01  8.34509142E+00 -2.61403129E+00  6.31455726E+00
  22   22   22     O    8   --   5.97374098E+01  8.34980205E+00 -2.65209850E+00  6.31728532E+00
  23   23   23     O    8   --   5.88308801E+01  8.35505050E+00 -2.71277431E+00  6.29568229E+00
  24   24   24     O    8   --   5.97567099E+01  8.27390432E+00 -2.69321931E+00  6.29634132E+00
  25   25   25     Sn   50  --   2.35278675E+02  4.77330544E+01  2.66565505E+00  1.35854451E+01
  26   26   26     Sn   50  --   2.40079200E+02  4.81276952E+01  2.64786843E+00  1.35945795E+01
  27   27   27     Sn   50  --   2.21814256E+02  4.74273909E+01  2.63668011E+00  1.36401301E+01
  28   28   28     Sn   50  --   2.18864315E+02  4.80438284E+01  2.68821105E+00  1.36223900E+01
  29   29   29     Pb   82  --   2.58345779E+02  9.09914462E+01  2.27198790E+00  1.54960029E+01
  30   30   30     Pb   82  --   2.14072664E+02  7.56406374E+01  2.86380086E+00  1.54066931E+01
  31   31   31     Pb   82  --   2.03728103E+02  7.47541159E+01  2.88323792E+00  1.54093692E+01
  32   32   32     Pb   82  --   2.39825574E+02  7.87342687E+01  2.20255469E+00  1.55191647E+01
  33   33   33     Pb   82  --   2.03931390E+02  8.56707323E+01  2.97685707E+00  1.54158312E+01
------------------------------------------------------------------------------------------------
  Sum                            3.61301716E+03  7.75332333E+02  1.32204470E-10  2.62000001E+02
```

critic2 took 15.0 s, reading the grids included, with 16 threads (Intel(R) Xeon(R) Processor).

| Element | Valence | Mean N | Hirshfeld charge (e) | Bader charge (e) |
| --- | --- | --- | --- | --- |
| Sn | 14 | 13.611 | +0.389 | +1.357 |
| B | 3 | 2.808 | +0.192 | +2.378 |
| Pb | 16 | 15.449 | +0.551 | +1.416 |
| O | 6 | 6.303 | -0.303 | -1.488 |

The nominal charges are oxidation states that were assumed with the composition, and not calculated, so they need not be this structure's. Against them the mean Bader charges are Sn +1.36 for +2 (68%), B +2.38 for +3 (79%), Pb +1.42 for +2 (71%) and O -1.49 for -2 (74%).

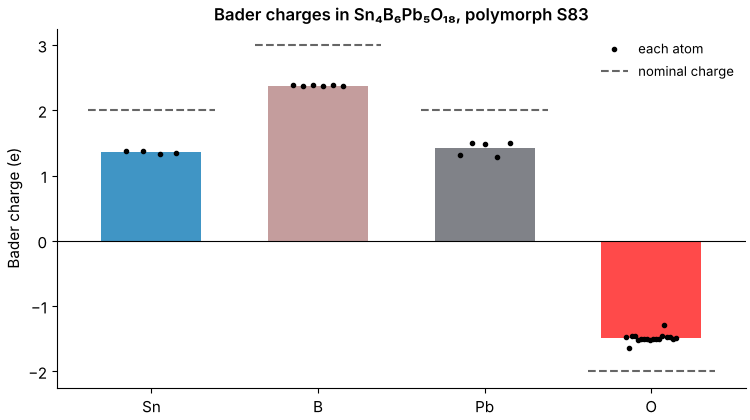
The Bader charge of each atom (dots) and each element's mean (bars), with the assumed nominal charges (dashed).

Neighbours are pairs with no third atom in the sphere that they span, and within 1.2 times either atom's nearest distance, with each distance scaled by the two covalent radii. A contact with under a fifth of the density of the densest one between the same elements is left out, as is one whose line dips twice. Along each pair's straight line the density of all electrons was interpolated, and its least value found. That lies close to the bond critical point of an unbent bond. It is low where closed shells touch, and higher where electrons are shared. Its place divides the distance into two radii.

| Pair | Distance (Å) | In the cell | Least density (e/Å³) | First radius (Å) | Second radius (Å) |
| --- | --- | --- | --- | --- | --- |
| B1–O5 | 1.355 | 1 | 1.471 | 0.45 | 0.91 |
| B1–O6 | 1.361 | 1 | 1.458 | 0.45 | 0.91 |
| B3–O12 | 1.361 | 1 | 1.457 | 0.45 | 0.91 |
| B5–O8 | 1.365 | 1 | 1.425 | 0.45 | 0.91 |
| B3–O11 | 1.366 | 1 | 1.449 | 0.45 | 0.92 |
| B6–O9 | 1.366 | 1 | 1.419 | 0.45 | 0.92 |
| B4–O3 | 1.372 | 1 | 1.415 | 0.45 | 0.92 |
| B6–O10 | 1.374 | 1 | 1.407 | 0.45 | 0.92 |
| B2–O15 | 1.375 | 1 | 1.401 | 0.45 | 0.92 |
| B5–O17 | 1.375 | 1 | 1.400 | 0.45 | 0.92 |
| B2–O16 | 1.377 | 1 | 1.393 | 0.45 | 0.92 |
| B4–O7 | 1.377 | 1 | 1.397 | 0.45 | 0.92 |
| B4–O4 | 1.378 | 1 | 1.395 | 0.45 | 0.92 |
| B2–O1 | 1.379 | 1 | 1.393 | 0.46 | 0.92 |
| B5–O18 | 1.381 | 1 | 1.380 | 0.46 | 0.93 |
| B6–O13 | 1.390 | 1 | 1.357 | 0.46 | 0.93 |
| B3–O2 | 1.400 | 1 | 1.291 | 0.46 | 0.94 |
| B1–O2 | 1.401 | 1 | 1.287 | 0.46 | 0.94 |
| Sn4–O14 | 2.053 | 1 | 0.692 | 1.05 | 1.01 |
| Sn1–O8 | 2.054 | 1 | 0.663 | 1.05 | 1.01 |
| Sn3–O17 | 2.063 | 1 | 0.653 | 1.05 | 1.01 |
| Sn3–O14 | 2.075 | 1 | 0.657 | 1.06 | 1.02 |
| Sn4–O5 | 2.075 | 1 | 0.629 | 1.06 | 1.02 |
| Sn1–O12 | 2.076 | 1 | 0.635 | 1.06 | 1.02 |
| Sn2–O7 | 2.080 | 1 | 0.636 | 1.06 | 1.02 |
| Sn2–O9 | 2.082 | 1 | 0.618 | 1.06 | 1.02 |
| Sn4–O6 | 2.083 | 1 | 0.625 | 1.06 | 1.02 |
| Sn3–O18 | 2.087 | 1 | 0.625 | 1.06 | 1.02 |
| Sn2–O10 | 2.110 | 1 | 0.581 | 1.08 | 1.03 |
| Sn1–O11 | 2.132 | 1 | 0.559 | 1.09 | 1.04 |
| Pb4–O15 | 2.200 | 1 | 0.569 | 1.17 | 1.03 |
| Pb1–O3 | 2.232 | 1 | 0.534 | 1.18 | 1.05 |
| Pb4–O16 | 2.250 | 1 | 0.501 | 1.19 | 1.06 |
| Pb1–O4 | 2.261 | 1 | 0.498 | 1.20 | 1.06 |
| Pb1–O1 | 2.267 | 1 | 0.489 | 1.20 | 1.07 |
| Pb4–O13 | 2.276 | 1 | 0.478 | 1.21 | 1.07 |
| Pb3–O13 | 2.368 | 1 | 0.397 | 1.26 | 1.11 |
| Pb2–O4 | 2.385 | 1 | 0.374 | 1.26 | 1.12 |
| Pb5–O1 | 2.417 | 1 | 0.354 | 1.28 | 1.14 |
| Pb3–O16 | 2.446 | 1 | 0.329 | 1.30 | 1.15 |
| Pb5–O15 | 2.483 | 1 | 0.307 | 1.32 | 1.17 |
| Pb5–O3 | 2.488 | 1 | 0.301 | 1.32 | 1.17 |
| Pb2–O14 | 2.510 | 1 | 0.291 | 1.33 | 1.18 |
| Pb5–O17 | 2.537 | 1 | 0.272 | 1.34 | 1.19 |
| Pb3–O11 | 2.564 | 1 | 0.254 | 1.36 | 1.21 |
| Pb3–O6 | 2.566 | 1 | 0.253 | 1.36 | 1.21 |
| Pb2–O18 | 2.585 | 1 | 0.248 | 1.37 | 1.21 |
| Pb2–O10 | 2.615 | 1 | 0.232 | 1.39 | 1.23 |
| Pb2–O7 | 2.631 | 1 | 0.223 | 1.39 | 1.24 |
| Pb5–O12 | 2.636 | 1 | 0.224 | 1.40 | 1.24 |
| Pb3–O9 | 2.670 | 1 | 0.212 | 1.42 | 1.25 |
| Pb5–O8 | 2.727 | 1 | 0.189 | 1.47 | 1.25 |
| Pb2–O5 | 2.815 | 1 | 0.159 | 1.52 | 1.29 |

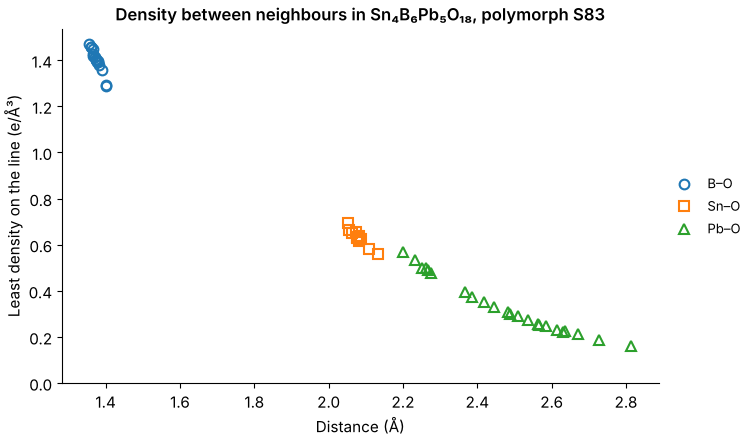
The least electron density on the straight line between each pair of neighbours, against their distance.

This is the density in e/Å³ along the densest contact of each pair of elements, against the share of the way from the first atom to the second.

| Share | B–O, 1.36 Å | Sn–O, 2.05 Å | Pb–O, 2.20 Å |
| --- | --- | --- | --- |
| 0.15 | 12.4 | 32.7 | 50.2 |
| 0.20 | 4.42 | 21.3 | 20.1 |
| 0.25 | 2.12 | 11.5 | 10.3 |
| 0.30 | 1.53 | 5.41 | 5.01 |
| 0.35 | 1.49 | 2.53 | 2.46 |
| 0.40 | 1.63 | 1.31 | 1.3 |
| 0.45 | 1.87 | 0.833 | 0.788 |
| 0.50 | 2.19 | 0.696 | 0.595 |
| 0.55 | 2.61 | 0.74 | 0.58 |
| 0.60 | 3.15 | 0.928 | 0.704 |
| 0.65 | 3.86 | 1.3 | 1 |
| 0.70 | 4.74 | 1.92 | 1.55 |
| 0.75 | 5.76 | 2.9 | 2.47 |
| 0.80 | 7.13 | 4.33 | 3.92 |
| 0.85 | 11.7 | 6.14 | 5.87 |

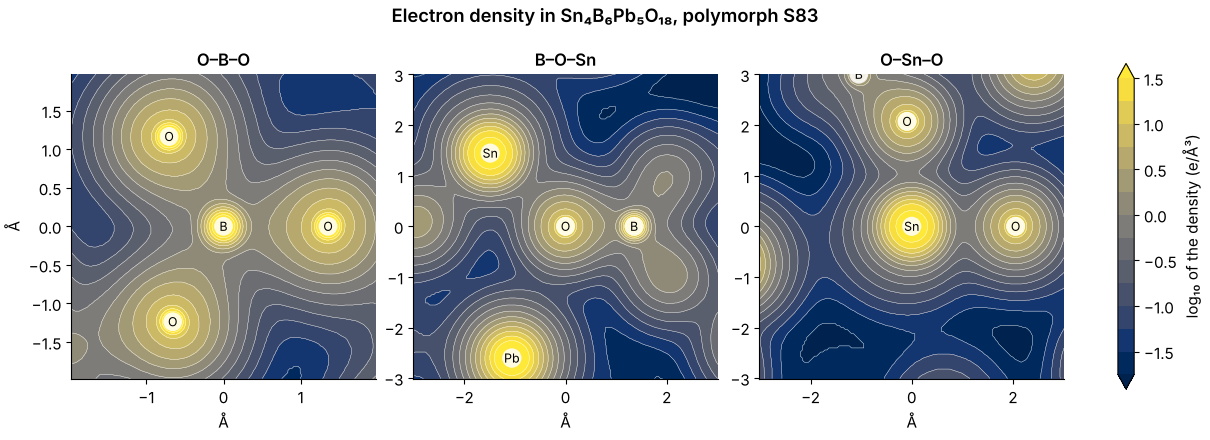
The density of all electrons in planes through O–B–O, B–O–Sn and O–Sn–O, with contours a quarter of a decade apart. Atoms within 0.35 Å of a plane are labelled.

The electron localisation function, ELF, is near 1 where electrons pair, 0.5 in a uniform gas, and near 0 between closed shells. It was found from the smooth valence orbitals on a grid of 30×60×70 points, so it is only qualitative near a nucleus, and means nothing inside the cores. These are its values along the same lines.

| Share | B–O | Sn–O | Pb–O |
| --- | --- | --- | --- |
| 0.25 | 0.47 | 0.04 | 0.16 |
| 0.30 | 0.67 | 0.10 | 0.15 |
| 0.35 | 0.80 | 0.18 | 0.23 |
| 0.40 | 0.85 | 0.23 | 0.31 |
| 0.45 | 0.87 | 0.25 | 0.29 |
| 0.50 | 0.88 | 0.29 | 0.24 |
| 0.55 | 0.88 | 0.42 | 0.28 |
| 0.60 | 0.86 | 0.62 | 0.49 |
| 0.65 | 0.82 | 0.77 | 0.72 |
| 0.70 | 0.75 | 0.83 | 0.83 |
| 0.75 | 0.65 | 0.81 | 0.84 |

| Pair | Mean ELF where the density is least |
| --- | --- |
| B–O | 0.75 |
| Sn–O | 0.27 |
| Pb–O | 0.15 |

Only the outer shell of B counts in this ELF, which raises it beside that element even where a bond is ionic. A high value there doesn't show covalent bonding.

Its maxima above 0.6 that lie over 0.45 Å from every nucleus mark bonding pairs, lone pairs, or the closed outer shell of an anion or a cation. One this close to a heavy atom can lie inside its core. In a void with almost no density the function is unreliable. Those over 0.5 Å beyond the nearest atom's covalent radius aren't listed. This is the highest beside each site.

| Nearest site | ELF | Fractional position | Distance (Å) | Next nearest | Its distance (Å) |
| --- | --- | --- | --- | --- | --- |
| O2 | 0.90 | 0.433 0.717 0.943 | 0.58 | B1 | 1.70 |
| B1 | 0.89 | 0.233 0.667 0.900 | 0.70 | O2 | 0.71 |
| O6 | 0.89 | 0.833 0.650 0.871 | 0.60 | B1 | 1.72 |
| O5 | 0.88 | 0.200 0.500 0.729 | 0.60 | B1 | 1.66 |
| O18 | 0.88 | 0.033 0.200 0.400 | 0.67 | B5 | 0.72 |
| B3 | 0.88 | 0.133 0.850 0.029 | 0.65 | O11 | 0.72 |
| O12 | 0.88 | 0.367 0.867 0.071 | 0.69 | B3 | 0.69 |
| O3 | 0.88 | 0.333 0.450 0.257 | 0.68 | B4 | 0.69 |
| O8 | 0.88 | 0.100 0.050 0.271 | 0.56 | B5 | 1.70 |
| B6 | 0.88 | 0.033 0.867 0.686 | 0.67 | O13 | 0.73 |
| O7 | 0.88 | 0.200 0.600 0.371 | 0.58 | B4 | 1.67 |
| O9 | 0.88 | 0.367 0.867 0.643 | 0.61 | B6 | 1.65 |
| O15 | 0.88 | 0.100 0.217 0.986 | 0.59 | B2 | 1.77 |
| O1 | 0.88 | 0.700 0.217 0.014 | 0.67 | B2 | 0.73 |
| B4 | 0.88 | 0.367 0.550 0.343 | 0.68 | O7 | 0.72 |
| O16 | 0.88 | 0.633 0.133 0.914 | 0.64 | B2 | 0.75 |
| O11 | 0.88 | 0.900 0.833 0.986 | 0.64 | B3 | 1.76 |
| O17 | 0.88 | 0.567 0.133 0.329 | 0.65 | B5 | 1.75 |
| O4 | 0.88 | 0.567 0.500 0.314 | 0.63 | B4 | 0.76 |
| Sn3 | 0.88 | 0.633 0.083 0.600 | 1.56 | Pb4 | 2.84 |
| O10 | 0.88 | 0.833 0.700 0.514 | 0.61 | B6 | 1.77 |
| B5 | 0.88 | 0.800 0.167 0.371 | 0.66 | O17 | 0.74 |
| B2 | 0.87 | 0.867 0.183 0.957 | 0.63 | O15 | 0.75 |
| O13 | 0.87 | 0.100 0.917 0.786 | 0.57 | B6 | 1.74 |
| O14 | 0.87 | 0.533 0.433 0.571 | 0.64 | Sn4 | 2.33 |
| Sn2 | 0.85 | 0.500 0.900 0.371 | 1.51 | Sn1 | 2.91 |
| Sn1 | 0.84 | 0.933 0.733 0.257 | 1.57 | Pb1 | 2.70 |
| Sn4 | 0.82 | 0.600 0.367 0.886 | 1.48 | B2 | 2.35 |
| Pb1 | 0.62 | 0.633 0.550 0.057 | 1.46 | O2 | 2.61 |

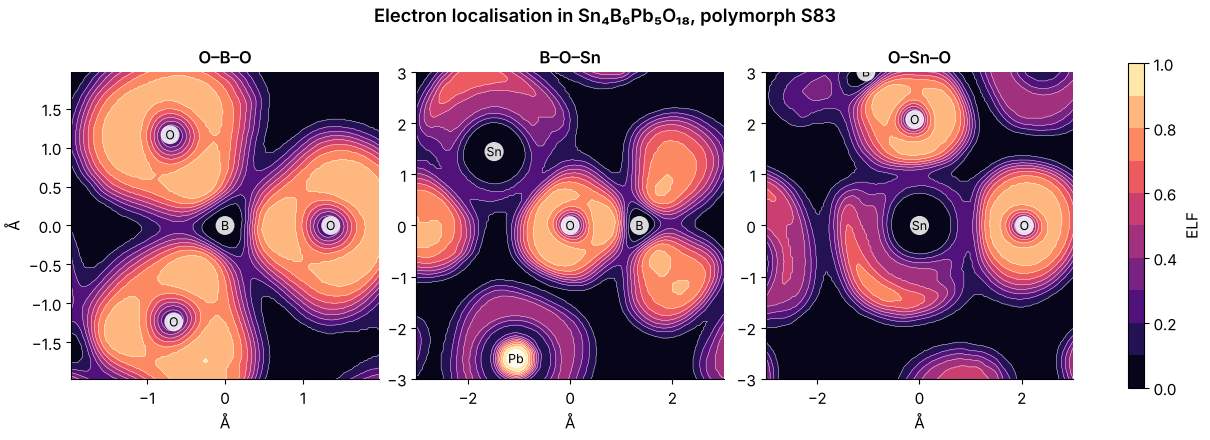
The electron localisation function of the valence electrons in planes through O–B–O, B–O–Sn and O–Sn–O. Atoms within 0.35 Å of a plane are labelled, and values inside their cores mean nothing. Any specks or ragged edges where the density is low are numerical noise.

VASP averages an electron's electrostatic energy in the smooth density over a small sphere round each nucleus. Between atoms of one element, a lower energy tends to bind the core electrons more tightly. It isn't a core level, which also feels exchange and correlation, and the true shape of the atom's own shells inside its sphere. So calculated core levels can split by more or less. These are VASP's values in eV, with the atoms in order of atomic number.

```
 average (electrostatic) potential at core
       1 -31.7621       2 -31.1868       3 -31.8157       4 -31.2145       5 -31.3542
       6 -31.4883       7-121.3509       8-122.5032       9-121.4138      10-121.4065
      11-121.6555      12-121.7161      13-121.4142      14-121.4595      15-121.6040
      16-121.5452      17-121.6750      18-121.7054      19-121.7257      20-121.0021
      21-121.3368      22-121.3832      23-121.5079      24-121.5952      25 -83.1254
      26 -83.0307      27 -82.9156      28 -82.9994      29 -58.4041      30 -58.1712
      31 -58.3398      32 -58.5334      33 -57.9754
```

| Site | Energy at the core (eV) | Below the element's mean (eV) | Madelung potential of the Bader charges (V) | Of the nominal charges (V) |
| --- | --- | --- | --- | --- |
| Sn1 | -83.125 | +0.11 | -13.08 | -18.24 |
| Sn2 | -83.031 | +0.01 | -13.25 | -18.54 |
| Sn3 | -82.916 | -0.10 | -13.17 | -19.38 |
| Sn4 | -82.999 | -0.02 | -13.36 | -19.16 |
| B1 | -31.762 | +0.29 | -34.33 | -43.69 |
| B2 | -31.187 | -0.28 | -34.59 | -45.43 |
| B3 | -31.816 | +0.35 | -34.35 | -43.84 |
| B4 | -31.215 | -0.26 | -35.82 | -47.42 |
| B5 | -31.354 | -0.12 | -35.69 | -46.71 |
| B6 | -31.488 | +0.02 | -34.18 | -44.50 |
| Pb1 | -58.404 | +0.12 | -11.84 | -17.58 |
| Pb2 | -58.171 | -0.11 | -17.39 | -24.37 |
| Pb3 | -58.340 | +0.06 | -15.57 | -21.21 |
| Pb4 | -58.533 | +0.25 | -10.69 | -15.84 |
| Pb5 | -57.975 | -0.31 | -17.10 | -23.66 |
| O1 | -121.351 | -0.20 | +18.29 | +23.73 |
| O2 | -122.503 | +0.95 | +26.49 | +32.81 |
| O3 | -121.414 | -0.14 | +18.22 | +23.67 |
| O4 | -121.406 | -0.15 | +17.64 | +22.77 |
| O5 | -121.656 | +0.10 | +19.84 | +25.88 |
| O6 | -121.716 | +0.16 | +19.94 | +26.17 |
| O7 | -121.414 | -0.14 | +18.33 | +23.51 |
| O8 | -121.460 | -0.10 | +19.43 | +25.15 |
| O9 | -121.604 | +0.05 | +20.21 | +26.38 |
| O10 | -121.545 | -0.01 | +19.08 | +24.65 |
| O11 | -121.675 | +0.12 | +19.41 | +25.31 |
| O12 | -121.705 | +0.15 | +19.50 | +25.60 |
| O13 | -121.726 | +0.17 | +19.36 | +25.79 |
| O14 | -121.002 | -0.55 | +10.83 | +16.59 |
| O15 | -121.337 | -0.22 | +19.33 | +25.54 |
| O16 | -121.383 | -0.17 | +19.47 | +25.70 |
| O17 | -121.508 | -0.05 | +18.48 | +23.63 |
| O18 | -121.595 | +0.04 | +18.32 | +23.53 |

The Madelung potentials are Ewald sums over point charges at the other nuclei. A higher one binds electrons more tightly, but it leaves out the atom's own charge and the shapes of its neighbours, so it need not follow small shifts. Their energy, E = ½ Σ qV, is -17.95 eV per atom with the Bader charges and -31.27 with the nominal ones.

## Thermal expansion and heat capacity of polymorph S83

The phonons here are calculated in the learned interatomic potential that was used for the structure search.

A harmonic crystal doesn't expand. A real one does because its frequencies change with strain, so that straining it can lower the phonons' free energy at the cost of some elastic energy. Two routes are taken. The first expands to first order about the static structure, which gives every direction. The second finds the least of the free energy over several volumes, which also gives the bulk modulus against temperature, but it keeps the static shape of the cell at each volume. Neither includes the change of frequency that the phonons' own amplitudes bring.

### Polymorph S83

The structure (P1, 33 atoms) was taken from DFT and relaxed again in the learned potential, since phonons need a structure at rest in the forces that are used. Its volume went from 16.224 to 16.241 Å³ per atom, a change of 0.1%, and the furthest that an atom moved within the cell was 0.060 Å. The conventional cell is then a = 5.002, b = 10.092 and c = 11.163 Å, with α = 102.8°, β = 102.4° and γ = 90.1°.

The force constants come from moving each of the 33 atoms of the primitive cell by ±0.02 Å along three axes, in a supercell of 2178 atoms. On a mesh of 14×6×6 wave vectors, which avoids Γ, the frequencies reach 41.58 THz and average 13.18 THz. As interpolated, the lowest is imaginary, at 0.50i THz, and the 0.04% of the modes that are imaginary or under 0.1 THz are left out of every sum.

The softest interpolated modes were calculated again in supercells that hold their wave vectors, which are given in the conventional cell's reciprocal axes.

| q | Atoms in the supercell | Lowest mode as interpolated (THz) | Calculated directly (THz) |
| --- | --- | --- | --- |
| (−1/19, 2/19, −2/19) | 627 | 0.58i | 0.23 |
| (1/2, 0, 0) | 66 | 0.41i | 0.27 |

The mesh's modes are spread as follows, per atom of the crystal. Each mode is divided among the elements by their shares of its kinetic energy.

| Frequency (THz) | All | B | O | Sn | Pb |
| --- | --- | --- | --- | --- | --- |
| 0.00 to 1.39 | 0.1922 | 0.0047 | 0.0333 | 0.0392 | 0.1149 |
| 1.39 to 2.77 | 0.4832 | 0.0116 | 0.1039 | 0.1474 | 0.2204 |
| 2.77 to 4.16 | 0.3312 | 0.0142 | 0.1489 | 0.0809 | 0.0872 |
| 4.16 to 5.55 | 0.2021 | 0.0112 | 0.1541 | 0.0248 | 0.0121 |
| 5.55 to 6.93 | 0.1240 | 0.0084 | 0.0984 | 0.0122 | 0.0050 |
| 6.93 to 8.32 | 0.0602 | 0.0035 | 0.0502 | 0.0045 | 0.0021 |
| 8.32 to 9.70 | 0.1764 | 0.0164 | 0.1380 | 0.0158 | 0.0062 |
| 9.70 to 11.09 | 0.1597 | 0.0171 | 0.1237 | 0.0154 | 0.0035 |
| 11.09 to 12.48 | 0.1175 | 0.0133 | 0.0905 | 0.0124 | 0.0014 |
| 12.48 to 13.86 | 0.0420 | 0.0029 | 0.0368 | 0.0022 | 0.0001 |
| 13.86 to 15.25 | 0.0351 | 0.0031 | 0.0291 | 0.0029 | 0.0001 |
| 15.25 to 16.64 | 0.0450 | 0.0032 | 0.0396 | 0.0022 | 0.0000 |
| 16.64 to 18.02 | 0.0909 | 0.0072 | 0.0831 | 0.0003 | 0.0003 |
| 18.02 to 19.41 | 0.1753 | 0.0178 | 0.1550 | 0.0020 | 0.0004 |
| 19.41 to 20.79 | 0.0368 | 0.0051 | 0.0313 | 0.0004 | 0.0000 |
| 20.79 to 22.18 | 0.1312 | 0.0994 | 0.0317 | 0.0001 | 0.0000 |
| 22.18 to 23.57 | 0.0506 | 0.0370 | 0.0136 | 0.0001 | 0.0000 |
| 24.95 to 26.34 | 0.0303 | 0.0041 | 0.0260 | 0.0002 | 0.0000 |
| 27.73 to 29.11 | 0.1212 | 0.0008 | 0.1200 | 0.0003 | 0.0001 |
| 29.11 to 30.50 | 0.0212 | 0.0015 | 0.0197 | 0.0000 | 0.0000 |
| 30.50 to 31.88 | 0.0091 | 0.0005 | 0.0086 | 0.0000 | 0.0000 |
| 34.66 to 36.04 | 0.0267 | 0.0196 | 0.0071 | 0.0000 | 0.0000 |
| 36.04 to 37.43 | 0.1077 | 0.0760 | 0.0317 | 0.0000 | 0.0000 |
| 37.43 to 38.82 | 0.1156 | 0.0847 | 0.0308 | 0.0000 | 0.0000 |
| 38.82 to 40.20 | 0.0898 | 0.0650 | 0.0248 | 0.0000 | 0.0000 |
| 40.20 to 41.59 | 0.0238 | 0.0174 | 0.0064 | 0.0000 | 0.0000 |

#### Heat capacity and entropy

With x = hν/kT, a mode adds k·x²eˣ/(eˣ − 1)² to the heat capacity, k[x/(eˣ − 1) − ln(1 − e⁻ˣ)] to the entropy, and hν/2 + kT ln(1 − e⁻ˣ) to the free energy. These are averaged over the mesh, and given per atom. The mean square frequency is 319.93 THz², which corresponds to a Debye temperature of (h/k)·√(5⟨ν²⟩/3) = 1108 K.

| T (K) | Free energy (meV) | Energy (meV) | Entropy (k) | Cv (k) | Cv (J/(g K)) |
| --- | --- | --- | --- | --- | --- |
| 0 | 81.76 | 81.76 | 0.0000 | 0.0000 | 0.0000 |
| 30 | 81.55 | 82.17 | 0.2391 | 0.4187 | 0.0616 |
| 40 | 81.28 | 82.60 | 0.3837 | 0.5907 | 0.0870 |
| 50 | 80.89 | 83.18 | 0.5316 | 0.7353 | 0.1083 |
| 75 | 79.35 | 85.07 | 0.8848 | 1.0091 | 0.1486 |
| 100 | 77.10 | 87.47 | 1.2041 | 1.2118 | 0.1784 |
| 125 | 74.19 | 90.27 | 1.4927 | 1.3763 | 0.2026 |
| 150 | 70.68 | 93.39 | 1.7563 | 1.5164 | 0.2233 |
| 200 | 62.08 | 100.44 | 2.2257 | 1.7490 | 0.2575 |
| 250 | 51.59 | 108.40 | 2.6369 | 1.9371 | 0.2852 |
| 300 | 39.42 | 117.09 | 3.0042 | 2.0926 | 0.3081 |
| 350 | 25.75 | 126.39 | 3.3368 | 2.2222 | 0.3272 |
| 400 | 10.71 | 136.21 | 3.6408 | 2.3303 | 0.3431 |
| 450 | −5.59 | 146.45 | 3.9207 | 2.4207 | 0.3564 |
| 500 | −23.05 | 157.04 | 4.1798 | 2.4962 | 0.3675 |
| 600 | −61.12 | 179.08 | 4.6458 | 2.6125 | 0.3846 |
| 700 | −102.95 | 201.97 | 5.0550 | 2.6953 | 0.3968 |
| 800 | −148.11 | 225.47 | 5.4191 | 2.7554 | 0.4057 |
| 900 | −196.24 | 249.42 | 5.7463 | 2.8000 | 0.4122 |
| 1000 | −247.06 | 273.70 | 6.0432 | 2.8338 | 0.4172 |

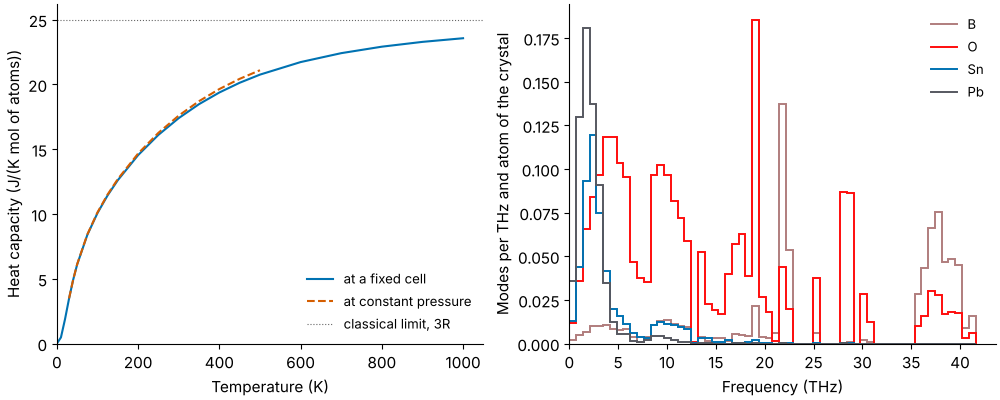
The lattice's heat capacity in S83 (left), and the density of the phonons from which it comes, divided among the elements by their shares of each mode's kinetic energy (right). The curve at constant pressure ends before the strain from warming passes 1.7% in the mean or 3% in one direction.

#### Stiffness

The cell was strained by ±0.6% in each of the six Voigt directions, with shears as engineering strains, and its atoms were relaxed each time. x, y and z are the Cartesian axes in which the conventional cell's unit vectors are a = (1.000, 0.001, 0.000), b = (−0.002, 1.000, 0.000), c = (−0.214, −0.222, 0.951). Stresses are in GPa, and positive in tension.

| Strain | xx | yy | zz | yz | xz | xy | Energy (meV/atom) | Largest shift (Å) |
| --- | --- | --- | --- | --- | --- | --- | --- | --- |
| +xx | 0.450 | 0.042 | 0.104 | 0.009 | 0.018 | 0.018 | 0.137 | 0.043 |
| −xx | −0.447 | −0.043 | −0.102 | −0.003 | −0.019 | −0.019 | 0.136 | 0.044 |
| +yy | 0.042 | 0.226 | 0.120 | 0.110 | 0.007 | 0.006 | 0.073 | 0.033 |
| −yy | −0.042 | −0.242 | −0.121 | −0.111 | −0.005 | −0.008 | 0.077 | 0.036 |
| +zz | 0.103 | 0.120 | 0.288 | 0.099 | 0.019 | 0.015 | 0.088 | 0.042 |
| −zz | −0.103 | −0.121 | −0.289 | −0.092 | −0.019 | −0.015 | 0.088 | 0.043 |
| +yz | 0.007 | 0.111 | 0.096 | 0.120 | 0.017 | 0.015 | 0.040 | 0.016 |
| −yz | −0.005 | −0.111 | −0.094 | −0.117 | −0.018 | −0.016 | 0.039 | 0.018 |
| +xz | 0.018 | 0.007 | 0.020 | 0.019 | 0.164 | 0.061 | 0.054 | 0.020 |
| −xz | −0.019 | −0.005 | −0.018 | −0.016 | −0.164 | −0.063 | 0.054 | 0.022 |
| +xy | 0.018 | 0.007 | 0.015 | 0.016 | 0.062 | 0.070 | 0.025 | 0.023 |
| −xy | −0.019 | −0.007 | −0.015 | −0.015 | −0.062 | −0.069 | 0.025 | 0.023 |

Each column of the stiffness is the difference between two such stresses over 0.012. So C₁₁ = (0.450 − (−0.447))/0.012 = 74.8 GPa. Making the matrix symmetric and giving it the relaxed structure's symmetry changes no entry by more than 0.1 GPa.

| C (GPa) | xx | yy | zz | yz | xz | xy |
| --- | --- | --- | --- | --- | --- | --- |
| xx | 74.8 | 7.1 | 17.2 | 1.0 | 3.1 | 3.1 |
| yy | 7.1 | 39.0 | 20.1 | 18.5 | 1.0 | 1.2 |
| zz | 17.2 | 20.1 | 48.1 | 15.9 | 3.2 | 2.5 |
| yz | 1.0 | 18.5 | 15.9 | 19.7 | 2.9 | 2.5 |
| xz | 3.1 | 1.0 | 3.2 | 2.9 | 27.3 | 10.3 |
| xy | 3.1 | 1.2 | 2.5 | 2.5 | 10.3 | 11.6 |

Its least eigenvalue is 6.2 GPa, so it resists every strain. Its inverse is the compliance S, and one over the sum of S's upper left nine entries is the static bulk modulus under even pressure, 15.3 GPa.

#### Grüneisen parameters

The force constants were calculated again in each of the twelve strained cells. A mode with eigenvector e and angular frequency ω then has γᵢ = −⟨e|∂D/∂εᵢ|e⟩/(2ω²) = −∂ln ω/∂εᵢ, where D is the dynamical matrix, and its volume parameter is the mean of γ along x, y and z. The optical modes at Γ are these. Modes within 0.005 THz share their mean. No separate long-range electric term is added to the phonons, so the splitting of longitudinal from transverse optical modes is missing at Γ and rough near it.

| Mode | THz | Mostly | γ xx | γ yy | γ zz | γ volume |
| --- | --- | --- | --- | --- | --- | --- |
| 4 | 0.81 | Pb 61% | 2.63 | 0.63 | 0.12 | 1.13 |
| 5 | 0.92 | Pb 75% | 2.75 | −0.61 | −0.21 | 0.64 |
| 6 | 1.07 | Pb 63% | 1.09 | 0.21 | 2.29 | 1.20 |
| 7 | 1.30 | Pb 54% | 1.06 | 0.14 | −0.01 | 0.40 |
| 8 | 1.31 | Sn 42% | 1.94 | 0.81 | 0.66 | 1.14 |
| 9 | 1.50 | Pb 40% | 8.29 | 4.35 | 4.28 | 5.64 |
| 10 | 1.59 | Pb 64% | −0.24 | −1.37 | 0.41 | −0.40 |
| 11 | 1.70 | Pb 53% | 1.31 | 0.72 | 1.37 | 1.13 |
| 12 | 1.73 | Pb 60% | 1.19 | 0.72 | 1.62 | 1.18 |
| 13 | 1.82 | Sn 38% | 1.20 | 1.57 | 1.14 | 1.30 |
| 14 | 1.88 | Sn 39% | 1.00 | 0.54 | −0.05 | 0.50 |
| 15 | 2.00 | Pb 41% | 2.61 | 1.72 | 1.21 | 1.85 |
| 16 | 2.08 | Pb 49% | 1.15 | 0.18 | 1.59 | 0.97 |
| 17 | 2.21 | Sn 40% | 0.96 | −0.57 | −0.50 | −0.04 |
| 18 | 2.32 | Sn 54% | 0.54 | −0.06 | 0.67 | 0.38 |
| 19 | 2.39 | Pb 44% | 0.05 | −0.02 | 1.61 | 0.55 |
| 20 | 2.49 | Pb 47% | 1.01 | 0.20 | 0.87 | 0.69 |
| 21 | 2.59 | Pb 42% | 1.03 | 0.92 | 0.67 | 0.87 |
| 22 | 2.64 | Pb 52% | 0.88 | 0.12 | −0.22 | 0.26 |
| 23 | 2.72 | O 52% | 1.39 | 0.49 | 0.54 | 0.81 |
| 24 | 2.79 | Pb 42% | 0.56 | 0.62 | 1.63 | 0.94 |
| 25 | 2.97 | Pb 38% | 0.31 | 0.71 | 0.41 | 0.48 |
| 26 | 3.01 | O 46% | −0.25 | 0.59 | 0.20 | 0.18 |
| 27 | 3.11 | Pb 45% | 1.66 | 0.73 | 1.19 | 1.20 |
| 28 | 3.25 | O 66% | 1.64 | 0.58 | −0.20 | 0.68 |
| 29 | 3.45 | O 35% | 1.43 | 0.36 | 0.74 | 0.84 |
| 30 | 3.49 | Pb 41% | 1.00 | 0.11 | 0.65 | 0.59 |
| 31 | 3.56 | O 45% | 1.29 | 0.82 | 0.81 | 0.98 |
| 32 | 3.85 | O 64% | 2.10 | 0.62 | 0.53 | 1.08 |
| 33 | 3.91 | O 66% | 0.24 | 0.84 | −0.29 | 0.26 |
| 34 | 4.07 | O 71% | 1.37 | 0.67 | 0.07 | 0.71 |
| 35 | 4.20 | O 76% | 1.41 | 0.80 | 0.74 | 0.98 |
| 36 | 4.33 | O 63% | 0.48 | 0.79 | 0.04 | 0.44 |
| 37 | 4.57 | O 77% | 0.43 | 0.75 | 1.18 | 0.79 |
| 38 | 4.77 | O 82% | −0.35 | 0.20 | 0.62 | 0.16 |
| 39 | 5.12 | O 79% | 0.28 | −0.10 | 0.21 | 0.13 |
| 40 | 5.38 | O 75% | 1.47 | 0.43 | 0.77 | 0.89 |
| 41 | 5.41 | O 68% | 0.90 | 0.01 | 1.15 | 0.69 |
| 42 | 5.81 | O 83% | 1.39 | 0.74 | 0.55 | 0.89 |
| 43 | 6.07 | O 77% | −0.19 | −0.14 | 0.19 | −0.05 |
| 44 | 6.37 | O 79% | 0.70 | 0.08 | 0.72 | 0.50 |
| 45 | 7.00 | O 90% | 0.42 | 0.18 | 1.01 | 0.53 |
| 46 | 8.07 | O 78% | −0.45 | 0.24 | 0.20 | 0.00 |
| 47 | 8.33 | O 78% | 0.31 | 0.54 | 0.61 | 0.49 |
| 48 | 8.46 | O 80% | −0.08 | −0.25 | 0.19 | −0.05 |
| 49 | 8.86 | O 80% | 0.10 | 0.51 | 0.14 | 0.25 |
| 50 | 9.17 | O 81% | 0.53 | 0.18 | 0.44 | 0.38 |
| 51 | 9.43 | O 75% | 0.51 | 0.66 | 0.51 | 0.56 |
| 52 | 9.58 | O 76% | 1.01 | 0.38 | 0.68 | 0.69 |
| 53 | 9.93 | O 76% | 0.80 | 0.09 | 0.42 | 0.44 |
| 54 | 10.03 | O 77% | 0.27 | −0.17 | −0.19 | −0.03 |
| 55 | 10.36 | O 76% | 0.85 | 0.53 | 0.78 | 0.72 |
| 56 | 10.66 | O 74% | 0.57 | 0.00 | 0.61 | 0.39 |
| 57 | 10.68 | O 81% | 0.73 | 0.05 | 0.44 | 0.41 |
| 58 | 11.07 | O 78% | 0.59 | 0.51 | 0.60 | 0.57 |
| 59 | 11.44 | O 78% | 0.84 | 0.49 | 0.50 | 0.61 |
| 60 | 12.03 | O 74% | 1.18 | 0.07 | 0.51 | 0.59 |
| 61 | 12.34 | O 75% | 0.38 | 0.24 | 0.27 | 0.30 |
| 62 | 13.59 | O 87% | 0.51 | 0.44 | 0.44 | 0.46 |
| 63 | 14.30 | O 82% | 0.24 | 0.66 | 0.69 | 0.53 |
| 64 | 15.25 | O 82% | 0.17 | 0.23 | 0.00 | 0.13 |
| 65 | 16.28 | O 92% | −0.78 | 0.46 | 0.21 | −0.04 |
| 66 | 16.88 | O 90% | −0.50 | −0.23 | −0.36 | −0.36 |
| 67 | 17.43 | O 91% | −0.60 | −0.21 | −0.24 | −0.35 |
| 68 | 17.86 | O 93% | 0.28 | 0.08 | 0.01 | 0.12 |
| 69 | 18.06 | O 89% | 0.02 | −0.12 | −0.32 | −0.14 |
| 70 | 18.74 | O 88% | 0.48 | 0.03 | 0.26 | 0.26 |
| 71 | 18.82 | O 91% | 0.60 | 0.08 | 0.26 | 0.32 |
| 72 | 19.02 | O 88% | 0.56 | 0.23 | 0.46 | 0.42 |
| 73 | 19.10 | O 88% | 0.48 | 0.16 | 0.41 | 0.35 |
| 74 | 19.42 | O 87% | 0.71 | 0.38 | 0.73 | 0.61 |
| 75 | 20.01 | O 86% | 0.39 | 0.06 | 0.02 | 0.15 |
| 76 | 21.52 | B 77% | 0.04 | −0.03 | −0.05 | −0.01 |
| 77 | 21.61 | B 76% | 0.05 | −0.11 | −0.04 | −0.03 |
| 78 | 21.98 | B 74% | −0.02 | −0.10 | −0.09 | −0.07 |
| 79 | 22.05 | B 74% | −0.03 | 0.05 | 0.02 | 0.01 |
| 80 | 22.22 | B 75% | 0.08 | 0.02 | 0.02 | 0.04 |
| 81 | 22.48 | B 70% | −0.01 | −0.01 | 0.01 | 0.00 |
| 82 | 25.30 | O 86% | 0.30 | 0.16 | 0.13 | 0.20 |
| 83 | 28.05 | O 100% | 0.11 | 0.02 | 0.08 | 0.07 |
| 84 | 28.11 | O 99% | 0.08 | −0.01 | 0.16 | 0.08 |
| 85 | 28.56 | O 97% | 0.21 | 0.18 | 0.19 | 0.19 |
| 86 | 29.01 | O 99% | 0.28 | 0.24 | 0.22 | 0.25 |
| 87 | 30.53 | O 94% | 0.17 | 0.03 | −0.01 | 0.06 |
| 88 | 35.83 | B 73% | 0.17 | 0.20 | 0.17 | 0.18 |
| 89 | 36.45 | B 74% | 0.30 | 0.01 | 0.24 | 0.18 |
| 90 | 36.50 | B 75% | 0.26 | 0.07 | 0.21 | 0.18 |
| 91 | 36.79 | B 74% | 0.36 | −0.01 | 0.21 | 0.19 |
| 92 | 37.30 | B 66% | 0.12 | 0.08 | 0.20 | 0.13 |
| 93 | 37.52 | B 69% | 0.30 | 0.27 | 0.28 | 0.28 |
| 94 | 38.12 | B 74% | 0.65 | 0.25 | 0.39 | 0.43 |
| 95 | 38.36 | B 75% | 0.28 | 0.15 | 0.21 | 0.21 |
| 96 | 38.57 | B 73% | 0.38 | 0.18 | 0.28 | 0.28 |
| 97 | 38.88 | B 74% | 0.29 | 0.22 | 0.14 | 0.22 |
| 98 | 39.33 | B 70% | 0.44 | 0.21 | 0.27 | 0.31 |
| 99 | 39.82 | B 73% | 0.44 | 0.11 | 0.12 | 0.22 |

Over the whole mesh, with the branches numbered by frequency at each wave vector:

| Branch | Range (THz) | Mean γ | Its standard deviation | Heat capacity at 300 K (k) | Mostly |
| --- | --- | --- | --- | --- | --- |
| 1 | 0.50i to 0.76 | 0.58 | 7.40 | 0.960 | Pb 56% |
| 2 | 0.06 to 0.92 | 0.99 | 2.35 | 0.995 | Pb 62% |
| 3 | 0.17 to 1.16 | 0.53 | 0.88 | 0.998 | Pb 60% |
| 4 | 0.73 to 1.28 | 0.76 | 0.82 | 0.998 | Pb 59% |
| 5 | 0.86 to 1.43 | 0.92 | 0.64 | 0.997 | Pb 63% |
| 6 | 1.02 to 1.50 | 0.87 | 0.55 | 0.996 | Pb 62% |
| 7 | 1.13 to 1.55 | 1.01 | 0.50 | 0.996 | Pb 60% |
| 8 | 1.20 to 1.68 | 0.85 | 0.53 | 0.995 | Pb 57% |
| 9 | 1.34 to 1.73 | 0.90 | 0.65 | 0.995 | Pb 56% |
| 10 | 1.53 to 1.78 | 0.62 | 0.53 | 0.994 | Pb 50% |
| 11 | 1.63 to 1.87 | 0.93 | 0.49 | 0.993 | Pb 50% |
| 12 | 1.71 to 1.93 | 0.91 | 0.38 | 0.993 | Pb 51% |
| 13 | 1.81 to 2.03 | 0.89 | 0.27 | 0.992 | Pb 48% |
| 14 | 1.90 to 2.11 | 0.82 | 0.30 | 0.991 | Pb 45% |
| 15 | 1.96 to 2.21 | 0.69 | 0.36 | 0.991 | Pb 42% |
| 16 | 2.07 to 2.31 | 0.56 | 0.32 | 0.990 | Pb 44% |
| 17 | 2.15 to 2.43 | 0.49 | 0.32 | 0.989 | Pb 40% |
| 18 | 2.21 to 2.50 | 0.61 | 0.29 | 0.988 | Pb 38% |
| 19 | 2.27 to 2.56 | 0.62 | 0.26 | 0.987 | Pb 38% |
| 20 | 2.44 to 2.62 | 0.72 | 0.21 | 0.986 | Pb 42% |
| 21 | 2.50 to 2.73 | 0.68 | 0.22 | 0.986 | Pb 38% |
| 22 | 2.65 to 2.79 | 0.60 | 0.29 | 0.984 | Pb 36% |
| 23 | 2.72 to 2.88 | 0.69 | 0.27 | 0.984 | O 34% |
| 24 | 2.80 to 2.98 | 0.92 | 0.18 | 0.982 | Pb 34% |
| 25 | 2.88 to 3.08 | 0.82 | 0.27 | 0.981 | Sn 34% |
| 26 | 3.01 to 3.19 | 0.58 | 0.21 | 0.980 | Pb 40% |
| 27 | 3.11 to 3.34 | 0.69 | 0.33 | 0.978 | O 42% |
| 28 | 3.25 to 3.39 | 0.67 | 0.28 | 0.977 | O 42% |
| 29 | 3.36 to 3.53 | 0.48 | 0.37 | 0.975 | O 45% |
| 30 | 3.49 to 3.65 | 0.47 | 0.34 | 0.973 | O 52% |
| 31 | 3.57 to 3.90 | 0.37 | 0.41 | 0.971 | O 47% |
| 32 | 3.73 to 4.11 | 0.34 | 0.38 | 0.968 | O 66% |
| 33 | 3.89 to 4.24 | 0.61 | 0.23 | 0.966 | O 67% |
| 34 | 4.02 to 4.50 | 0.58 | 0.38 | 0.963 | O 73% |
| 35 | 4.13 to 4.68 | 0.78 | 0.24 | 0.960 | O 73% |
| 36 | 4.30 to 4.92 | 0.61 | 0.18 | 0.956 | O 70% |
| 37 | 4.51 to 5.05 | 0.61 | 0.13 | 0.953 | O 79% |
| 38 | 4.68 to 5.16 | 0.58 | 0.17 | 0.949 | O 80% |
| 39 | 5.05 to 5.47 | 0.39 | 0.13 | 0.943 | O 79% |
| 40 | 5.30 to 5.60 | 0.58 | 0.18 | 0.938 | O 76% |
| 41 | 5.42 to 5.76 | 0.66 | 0.27 | 0.935 | O 79% |
| 42 | 5.75 to 6.13 | 0.51 | 0.19 | 0.928 | O 80% |
| 43 | 6.06 to 6.40 | 0.28 | 0.13 | 0.922 | O 80% |
| 44 | 6.33 to 6.60 | 0.45 | 0.14 | 0.916 | O 79% |
| 45 | 6.92 to 7.54 | 0.39 | 0.09 | 0.896 | O 87% |
| 46 | 7.88 to 8.13 | −0.11 | 0.25 | 0.873 | O 80% |
| 47 | 8.31 to 8.53 | 0.25 | 0.19 | 0.862 | O 78% |
| 48 | 8.46 to 8.77 | 0.16 | 0.20 | 0.856 | O 79% |
| 49 | 8.80 to 9.18 | 0.50 | 0.26 | 0.845 | O 79% |
| 50 | 9.03 to 9.39 | 0.31 | 0.27 | 0.837 | O 78% |
| 51 | 9.23 to 9.65 | 0.42 | 0.17 | 0.830 | O 77% |
| 52 | 9.45 to 9.89 | 0.50 | 0.14 | 0.823 | O 78% |
| 53 | 9.63 to 10.08 | 0.40 | 0.11 | 0.816 | O 77% |
| 54 | 9.79 to 10.29 | 0.41 | 0.13 | 0.809 | O 78% |
| 55 | 10.08 to 10.60 | 0.47 | 0.12 | 0.800 | O 77% |
| 56 | 10.37 to 10.86 | 0.51 | 0.14 | 0.792 | O 78% |
| 57 | 10.69 to 11.12 | 0.53 | 0.11 | 0.782 | O 77% |
| 58 | 11.02 to 11.55 | 0.65 | 0.16 | 0.771 | O 77% |
| 59 | 11.32 to 12.00 | 0.75 | 0.13 | 0.756 | O 77% |
| 60 | 11.65 to 12.29 | 0.63 | 0.09 | 0.745 | O 78% |
| 61 | 11.83 to 12.62 | 0.47 | 0.14 | 0.738 | O 76% |
| 62 | 13.55 to 13.72 | 0.53 | 0.04 | 0.683 | O 89% |
| 63 | 13.64 to 14.59 | 0.51 | 0.02 | 0.669 | O 85% |
| 64 | 15.14 to 15.37 | 0.10 | 0.03 | 0.623 | O 82% |
| 65 | 15.98 to 16.59 | −0.03 | 0.01 | 0.589 | O 91% |
| 66 | 16.68 to 16.91 | −0.38 | 0.02 | 0.566 | O 90% |
| 67 | 17.25 to 17.46 | −0.38 | 0.03 | 0.546 | O 92% |
| 68 | 17.81 to 17.92 | 0.06 | 0.05 | 0.528 | O 92% |
| 69 | 18.07 to 18.28 | −0.15 | 0.04 | 0.516 | O 88% |
| 70 | 18.74 to 18.96 | 0.31 | 0.05 | 0.493 | O 89% |
| 71 | 18.81 to 19.02 | 0.29 | 0.06 | 0.490 | O 90% |
| 72 | 19.02 to 19.28 | 0.40 | 0.05 | 0.482 | O 87% |
| 73 | 19.09 to 19.38 | 0.44 | 0.07 | 0.479 | O 88% |
| 74 | 19.33 to 19.44 | 0.57 | 0.09 | 0.474 | O 88% |
| 75 | 20.01 to 20.19 | 0.15 | 0.01 | 0.450 | O 85% |
| 76 | 21.48 to 21.54 | −0.01 | 0.01 | 0.405 | B 78% |
| 77 | 21.58 to 21.76 | −0.02 | 0.01 | 0.401 | B 75% |
| 78 | 21.86 to 22.01 | −0.08 | 0.02 | 0.392 | B 76% |
| 79 | 22.00 to 22.20 | 0.00 | 0.01 | 0.388 | B 74% |
| 80 | 22.14 to 22.46 | 0.05 | 0.02 | 0.383 | B 74% |
| 81 | 22.28 to 22.57 | −0.02 | 0.02 | 0.378 | B 73% |
| 82 | 25.30 to 25.37 | 0.18 | 0.01 | 0.295 | O 86% |
| 83 | 28.04 to 28.11 | 0.08 | 0.00 | 0.231 | O 100% |
| 84 | 28.10 to 28.21 | 0.09 | 0.01 | 0.230 | O 100% |
| 85 | 28.53 to 28.57 | 0.18 | 0.01 | 0.221 | O 98% |
| 86 | 29.00 to 29.03 | 0.24 | 0.00 | 0.212 | O 99% |
| 87 | 30.40 to 30.56 | 0.07 | 0.01 | 0.184 | O 93% |
| 88 | 35.53 to 36.37 | 0.16 | 0.01 | 0.108 | B 73% |
| 89 | 36.48 to 36.62 | 0.14 | 0.04 | 0.099 | B 74% |
| 90 | 36.52 to 36.89 | 0.17 | 0.02 | 0.097 | B 65% |
| 91 | 36.75 to 37.43 | 0.16 | 0.03 | 0.094 | B 73% |
| 92 | 37.17 to 37.68 | 0.19 | 0.04 | 0.090 | B 72% |
| 93 | 37.48 to 38.09 | 0.22 | 0.04 | 0.087 | B 72% |
| 94 | 37.90 to 38.26 | 0.28 | 0.07 | 0.085 | B 74% |
| 95 | 38.36 to 38.82 | 0.34 | 0.07 | 0.080 | B 74% |
| 96 | 38.58 to 39.20 | 0.25 | 0.06 | 0.076 | B 73% |
| 97 | 38.82 to 39.90 | 0.25 | 0.04 | 0.073 | B 73% |
| 98 | 39.30 to 40.09 | 0.25 | 0.02 | 0.070 | B 71% |
| 99 | 39.84 to 41.58 | 0.21 | 0.02 | 0.063 | B 73% |

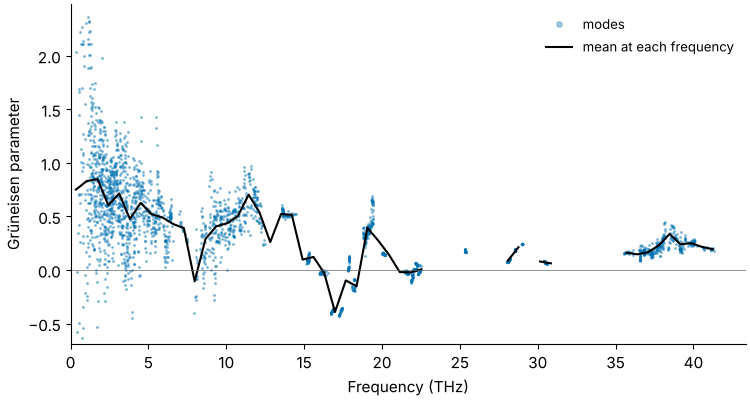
The volume Grüneisen parameters of 2,500 modes of S83 picked at random from the mesh, of which 35 lie outside the plot. A positive one softens as the crystal swells. Modes with a negative one hold 10.2% of the heat capacity at 300 K.

#### Expansion to first order

Warming at a fixed cell builds up a thermal pressure, positive in compression, whose slope with temperature is Σ c·γᵢ/V over the modes, where c is a mode's heat capacity. Letting the cell yield turns that into α = S·Σ c·γ/V. At 300 K, Cv = 2.0926 k per atom and V = 16.241 Å³ per atom, so Cv/V = 1.7790 MPa/K.

| Direction | γ, weighted by heat capacity | Thermal pressure's slope (MPa/K) | α (10⁻⁶/K) |
| --- | --- | --- | --- |
| xx | 0.593 | 1.055 | 8.15 |
| yy | 0.450 | 0.801 | 32.36 |
| zz | 0.524 | 0.933 | 20.18 |
| yz | −0.051 | −0.091 | −48.22 |
| xz | −0.129 | −0.229 | 3.25 |
| xy | −0.177 | −0.316 | −29.36 |

The first three add up to a volume coefficient of 60.7×10⁻⁶/K, and the shears are engineering strains. The tensor's principal values are −4.6, 10.7, 54.6×10⁻⁶/K. Zero-point motion alone swells the static cell by 0.50% in volume. The heat capacity at constant pressure adds T·V·α·C·α, which is 0.0234 k per atom at 300 K.

| T (K) | γ = αBV/Cv | α along a (10⁻⁶/K) | along b | along c | α volume | Volume over the static one (%) | Cp (J/(K mol of atoms)) |
| --- | --- | --- | --- | --- | --- | --- | --- |
| 30 | 1.392 | −0.53 | 21.42 | 18.90 | 32.37 | 0.547 | 3.488 |
| 40 | 1.184 | 0.35 | 24.94 | 21.88 | 38.86 | 0.583 | 4.924 |
| 50 | 1.064 | 1.20 | 27.30 | 23.78 | 43.44 | 0.624 | 6.132 |
| 75 | 0.895 | 2.94 | 30.39 | 26.19 | 50.17 | 0.742 | 8.426 |
| 100 | 0.798 | 4.21 | 31.63 | 27.23 | 53.70 | 0.872 | 10.128 |
| 125 | 0.731 | 5.18 | 32.17 | 27.76 | 55.85 | 1.009 | 11.513 |
| 150 | 0.680 | 5.91 | 32.40 | 28.06 | 57.29 | 1.151 | 12.696 |
| 200 | 0.608 | 6.94 | 32.53 | 28.32 | 59.04 | 1.442 | 14.665 |
| 250 | 0.558 | 7.63 | 32.49 | 28.38 | 60.04 | 1.740 | 16.265 |
| 300 | 0.522 | 8.14 | 32.41 | 28.38 | 60.70 | 2.042 | 17.593 |
| 350 | 0.496 | 8.53 | 32.32 | 28.35 | 61.17 | 2.347 | 18.706 |
| 400 | 0.475 | 8.86 | 32.24 | 28.32 | 61.53 | 2.653 | 19.642 |
| 450 | 0.460 | 9.12 | 32.16 | 28.29 | 61.81 | 2.962 | 20.429 |
| 500 | 0.448 | 9.34 | 32.10 | 28.26 | 62.05 | 3.271 | 21.093 |

Under 30 K the mesh is too coarse for the few modes that count. By 600 K the strain from warming has passed 1.7% in the mean or 3% in one direction, and a theory of first order gives no value.

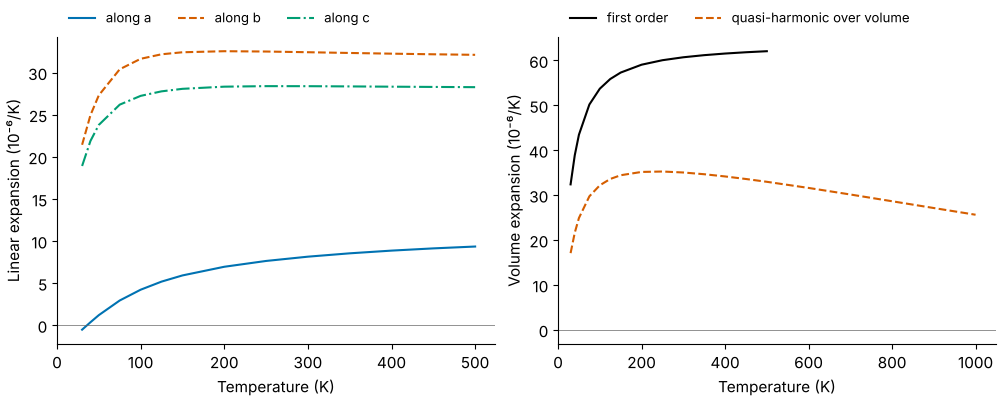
The coefficients of thermal expansion of S83, along the conventional cell's axes to first order (left) and of its volume (right). The first-order curves end before the strain from warming passes 1.7% in the mean or 3% in one direction. The quasi-harmonic curve ends where its least free energy leaves the volumes in the fit, or at 1,000 K.

#### The quasi-harmonic approximation over volume

At each of these volumes the cell's shape and the atoms were relaxed in the static potential, and the phonons were calculated again. Energies are in meV per atom, the static one being measured from the static minimum.

| Change (%) | Volume (Å³/atom) | Static energy | Static pressure (GPa) | Lowest mode (THz) | Mean (THz) | Phonons' free energy at 0 K | 300 K | 600 K | 900 K | In the fit |
| --- | --- | --- | --- | --- | --- | --- | --- | --- | --- | --- |
| −3.5 | 15.672 | 1.18 | 0.710 | 0.47i | 13.232 | 82.08 | 40.35 | −59.43 | −193.78 | yes |
| −2.0 | 15.916 | 0.36 | 0.381 | 0.48i | 13.210 | 81.95 | 40.04 | −59.97 | −194.55 | yes |
| −1.0 | 16.078 | 0.08 | 0.169 | 0.49i | 13.194 | 81.85 | 39.77 | −60.47 | −195.29 | yes |
| 0.0 | 16.241 | 0.00 | 0.000 | 0.50i | 13.179 | 81.76 | 39.42 | −61.13 | −196.26 | yes |
| 1.0 | 16.403 | 0.07 | −0.142 | 0.50i | 13.168 | 81.69 | 39.19 | −61.55 | −196.88 | yes |
| 2.0 | 16.565 | 0.28 | −0.265 | 0.50i | 13.159 | 81.63 | 39.02 | −61.86 | −197.31 | yes |
| 3.5 | 16.809 | 0.81 | −0.436 | 0.50i | 13.148 | 81.57 | 38.80 | −62.25 | −197.88 | yes |
| 5.0 | 17.053 | 1.60 | −0.593 | 0.50i | 13.136 | 81.49 | 38.57 | −62.67 | −198.49 | yes |
| 7.0 | 17.378 | 2.95 | −0.733 | 0.52i | 13.126 | 81.43 | 38.29 | −63.19 | −199.25 | no |
| 9.5 | 17.784 | 4.97 | −0.849 | 0.52i | 13.120 | 81.39 | 38.14 | −63.46 | −199.64 | no |

Modes that are imaginary or under 0.1 THz are left out of the sums, and take their entropy with them. So the fit uses the longest run of volumes round the static one in which a real lowest mode keeps a third of its frequency, the share that is left out changes by under 0.05%, the cell relaxed, and the results lie on smooth curves.

The static energy is fitted by a third-order Birch–Murnaghan curve, which gives the calculated pressures within 0.03 GPa, and the phonons' free energy by a parabola, which misses it at 300 K by at most 0.075 meV per atom. Their sum F is least at the equilibrium volume. There B = V·∂²F/∂V², α = (∂s/∂V)/B with s the entropy, and Cp = Cv + T·V·B·α².

| T (K) | Volume (Å³/atom) | B (GPa) | α volume (10⁻⁶/K) | The same to first order | Cp (J/(K mol of atoms)) |
| --- | --- | --- | --- | --- | --- |
| 0 | 16.3221 | 16.0 | 0.0 | 0.0 | 0.000 |
| 50 | 16.3328 | 15.9 | 24.9 | 43.4 | 6.127 |
| 75 | 16.3442 | 15.9 | 29.7 | 50.2 | 8.408 |
| 100 | 16.3569 | 15.8 | 32.2 | 53.7 | 10.099 |
| 125 | 16.3704 | 15.8 | 33.6 | 55.9 | 11.471 |
| 150 | 16.3842 | 15.7 | 34.4 | 57.3 | 12.641 |
| 200 | 16.4129 | 15.7 | 35.1 | 59.0 | 14.585 |
| 250 | 16.4418 | 15.6 | 35.2 | 60.0 | 16.158 |
| 300 | 16.4708 | 15.6 | 35.0 | 60.7 | 17.459 |
| 350 | 16.4995 | 15.6 | 34.6 | 61.2 | 18.544 |
| 400 | 16.5278 | 15.5 | 34.1 | 61.5 | 19.450 |
| 450 | 16.5557 | 15.5 | 33.6 | 61.8 | 20.207 |
| 500 | 16.5833 | 15.6 | 32.9 | 62.0 | 20.840 |
| 600 | 16.6372 | 15.6 | 31.6 | none | 21.816 |
| 700 | 16.6886 | 15.7 | 30.1 | none | 22.510 |
| 800 | 16.7376 | 15.9 | 28.6 | none | 23.013 |
| 900 | 16.7842 | 16.1 | 27.1 | none | 23.385 |
| 1000 | 16.8284 | 16.3 | 25.6 | none | 23.666 |

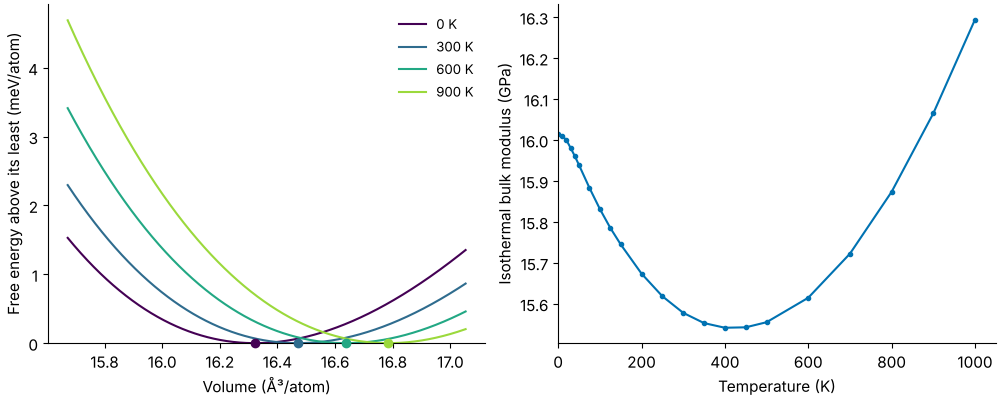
The fitted quasi-harmonic free energy of S83 against volume, each curve measured from its own lowest value, with a dot on each minimum that lies inside the range (left). The bulk modulus is the curvature at the minimum (right).

#### Error bars

The first-order calculation was repeated with a supercell of 1155 atoms, a mesh of 10×4×4 and strains of ±1.0%. Its lowest mode is 0.21i THz. At 300 K the two runs give the following.

| Run | α along a (10⁻⁶/K) | along b | along c | α volume | γ = αBV/Cv | Static B (GPa) | Cp (J/(K mol of atoms)) | Entropy (J/(K mol of atoms)) |
| --- | --- | --- | --- | --- | --- | --- | --- | --- |
| Main | 8.14 | 32.41 | 28.38 | 60.70 | 0.52 | 15.31 | 17.59 | 24.98 |
| Repeated | 8.76 | 31.43 | 22.75 | 56.72 | 0.50 | 15.77 | 17.58 | 24.99 |

The fit over volume was repeated without an outer volume.

| Fit | B (GPa) | α volume (10⁻⁶/K) |
| --- | --- | --- |
| All volumes | 15.58 | 35.02 |
| Without the smallest | 16.77 | 33.72 |
| Without the largest | 14.85 | 37.62 |

| Value | Source | Arithmetic | Change |
| --- | --- | --- | --- |
| Volume expansion, first order (10⁻⁶/K) | supercell, mesh and strain | 56.72 − 60.70 | −3.98 |
| Volume expansion, first order (10⁻⁶/K) | the two theories | 35.02 − 60.70 | −25.68 |
| Volume expansion, quasi-harmonic over volume (10⁻⁶/K) | the two theories | 60.70 − 35.02 | 25.68 |
| Volume expansion, quasi-harmonic over volume (10⁻⁶/K) | the fit's range | 37.62 − 35.02 | 2.60 |
| Grüneisen parameter, αBV/Cv | supercell, mesh and strain | 0.50 − 0.52 | −0.02 |
| Grüneisen parameter, αBV/Cv | the two theories | −25.68 × 0.0086, which is BV/Cv in 10⁶ K | −0.22 |
| Cp (J/(K mol of atoms)) | supercell, mesh and strain | 17.58 − 17.59 | −0.01 |
| Cp (J/(K mol of atoms)) | the expansion's bar | 2 × 25.99/69.94 × 0.19, which is Cp − Cv; 69.94 is the sum of the principal expansions without their signs | 0.14 |
| Vibrational entropy (J/(K mol of atoms)) | supercell, mesh and strain | 24.99 − 24.98 | 0.01 |
| Static bulk modulus (GPa) | supercell, mesh and strain | 15.77 − 15.31 | 0.46 |
| Bulk modulus, quasi-harmonic over volume (GPa) | the fit's range | 16.77 − 15.58 | 1.19 |

A value's bar is the root of the sum of the squares of its changes, and at least one in the last place that is printed.

### The polymorph's values

| At 300 K | Value | Error bar | The bar covers |
| --- | --- | --- | --- |
| Volume expansion, first order (10⁻⁶/K) | 60.7 | ±26.0 | supercell, mesh and strain; the two theories |
| Volume expansion, quasi-harmonic over volume (10⁻⁶/K) | 35.0 | ±25.8 | the two theories; the fit's range |
| Grüneisen parameter, αBV/Cv | 0.52 | ±0.22 | supercell, mesh and strain; the two theories |
| Cp (J/(K mol of atoms)) | 17.59 | ±0.14 | supercell, mesh and strain; the expansion's bar |
| Vibrational entropy (J/(K mol of atoms)) | 24.98 | ±0.01 | supercell, mesh and strain |
| Static bulk modulus (GPa) | 15.3 | ±0.5 | supercell, mesh and strain |
| Bulk modulus, quasi-harmonic over volume (GPa) | 15.6 | ±1.2 | the fit's range |
| Cp (J/(g K)) | 0.312 | ±0.002 | supercell, mesh and strain; the expansion's bar |
| Debye temperature of the hot limit, from the mean square frequency (K) | 1108 | not calculated | nothing |

The linear expansion of S83 at 300 K, to first order and in 10⁻⁶/K, is:

| Run | Along a | Along b | Along c | Least principal value | Middle | Greatest |
| --- | --- | --- | --- | --- | --- | --- |
| Main | 8.1 | 32.4 | 28.4 | −4.6 | 10.7 | 54.6 |
| Repeated with other settings | 8.8 | 31.4 | 22.7 | −4.4 | 7.0 | 54.2 |

As a test, six supercells were drawn from the harmonic phonons' own distribution of displacements, with zero-point motion. This is the rms force that the harmonic constants miss in them, as a share of the whole, at the first of 100, 300 and 600 K where it passes 40%. The test's supercell is smaller than the phonons', and has harmonic constants of its own. A large share need not shift an element's mean frequency much.

| T (K) | All atoms of S83 | B | O | Sn | Pb |
| --- | --- | --- | --- | --- | --- |
| 300 | 39% | 29% | 45% | 34% | 35% |
| 600 | 54% | 38% | 62% | 45% | 51% |

No bar covers anharmonicity beyond the quasi-harmonic level or the functional's error. Even at 100 K the two routes give 53.7 and 32.2 × 10⁻⁶/K for S83, so their difference may be partly numerical. With the force constants interpolated between the supercell's own wave vectors, S83 has imaginary modes down to 0.58i THz, which are left out of any sum that meets them. At q = (−1/19, 2/19, −2/19) in the conventional cell's reciprocal axes, interpolation gives 0.58i THz, and a supercell that holds that wave vector gives 0.23 THz. So that mode is an artefact of the interpolation. False softness tends to overstate the atoms' thermal motion, and makes other values that hang on the lowest modes less sure. In S83 54% of the rms force at 600 K isn't harmonic, so its values at that temperature and above are rough. For O in S83 45% of the rms force isn't harmonic at 300 K, so that element's motion is rough from there. No separate long-range electric term is added to the phonons, so the splitting of longitudinal from transverse optical modes is missing at Γ and rough near it. Values above room temperature assume that the phase survives.

## Thermal conductivity of the lattice of polymorph S83

The phonons here are calculated in the learned interatomic potential that was used for the structure search.

Phonons carry heat in two ways. Each mode travels as a particle until it is scattered, which gives κ = Σ c·v·v·τ/V from its heat capacity c, group velocity v and lifetime τ. Where branches lie closer together than their widths, heat also passes between them like a wave. That second part, the coherence, comes from the terms of the Green–Kubo formula that join two different branches at one wave vector, each weighted by a Lorentzian of their difference in frequency with the sum of their widths. It is negligible in simple crystals, but its share grows with temperature, and it can dominate in large or soft cells. Both need the modes' widths, and so the cubic part of the energy.

### Polymorph S83

The structure (33 atoms in the primitive cell) is at rest in the potential, and its harmonic constants come from a supercell of 2178 atoms.

#### How anharmonic it is

Six supercells were drawn at each temperature from the harmonic phonons' own distribution of displacements, with zero-point motion and without modes under 0.3 THz. The measure is the rms of the force that the harmonic constants miss, over the rms of the whole force. The test's supercell is smaller than the phonons', and has harmonic constants of its own. Perturbation theory is taken here to be rough where that passes 0.4.

| T (K) | All atoms | B | O | Sn | Pb |
| --- | --- | --- | --- | --- | --- |
| 100 | 0.239 | 0.214 | 0.262 | 0.212 | 0.231 |
| 300 | 0.386 | 0.285 | 0.451 | 0.344 | 0.354 |
| 600 | 0.543 | 0.378 | 0.625 | 0.455 | 0.505 |

#### Third-order force constants

Each atom of the primitive cell was moved by ±0.03 Å along each axis, together with each atom within 5.52 Å of it, in a supercell of 132 atoms. That took 53,388 supercells. From the force F on a third atom, Φ = −[F(+,+) − F(+,−) − F(−,+) + F(−,−)]/(4h²), where h is the step. The constants were kept for the 33,237 ordered sets of three atoms, the first in the primitive cell, that all lie within that range of one another. They should not depend on the order of the three, and averaging over the orders changed them by 0.37%. They should also sum to zero over any one atom, since moving the whole crystal costs nothing. The cut-off breaks that rule slightly, and restoring it changed them by 0.56%.

#### Widths

A mode decays into two others, or merges with one, at a rate given by the golden rule, and its width is that rate over 2π. The sum runs over a mesh of 144 wave vectors, of which 74 are distinct, with tetrahedra for the conservation of energy. Natural isotopes add a width that doesn't depend on temperature. Widths here are full widths in THz, and a lifetime is τ = 1/(2π × width). These are the optical modes at Γ. The rule fails for a mode that is wider than its frequency, and overstates the isotopes' width in a flat branch. No separate long-range electric term is added to the phonons, so the splitting of longitudinal from transverse optical modes is missing at Γ and rough near it.

| Mode | THz | Width at 100 K | 300 K | 600 K | From isotopes | Lifetime at 300 K (ps) |
| --- | --- | --- | --- | --- | --- | --- |
| 4 | 0.81 | 0.2800 | overdamped | overdamped | 0.0000 | overdamped |
| 5 | 0.92 | 0.1022 | 0.3129 | 0.6274 | 0.0000 | 0.509 |
| 6 | 1.07 | 0.0717 | 0.2205 | 0.4424 | 0.0000 | 0.722 |
| 7 | 1.30 | 0.0456 | 0.1445 | 0.2911 | 0.0001 | 1.10 |
| 8 | 1.31 | 0.0965 | 0.3016 | 0.6069 | 0.0002 | 0.527 |
| 9 | 1.50 | 0.3548 | 1.0759 | overdamped | 0.0001 | 0.148 |
| 10 | 1.59 | 0.0403 | 0.1276 | 0.2572 | 0.0001 | 1.25 |
| 11 | 1.70 | 0.0339 | 0.1083 | 0.2184 | 0.0002 | 1.47 |
| 12 | 1.73 | 0.0724 | 0.2259 | 0.4543 | 0.0001 | 0.704 |
| 13 | 1.82 | 0.0613 | 0.1916 | 0.3855 | 0.0002 | 0.830 |
| 14 | 1.88 | 0.0461 | 0.1455 | 0.2930 | 0.0004 | 1.09 |
| 15 | 2.00 | 0.0684 | 0.2149 | 0.4329 | 0.0003 | 0.740 |
| 16 | 2.08 | 0.1079 | 0.3344 | 0.6723 | 0.0001 | 0.476 |
| 17 | 2.21 | 0.0686 | 0.2182 | 0.4404 | 0.0006 | 0.727 |
| 18 | 2.32 | 0.0798 | 0.2495 | 0.5022 | 0.0010 | 0.635 |
| 19 | 2.39 | 0.0712 | 0.2250 | 0.4548 | 0.0006 | 0.705 |
| 20 | 2.49 | 0.0552 | 0.1790 | 0.3625 | 0.0006 | 0.886 |
| 21 | 2.59 | 0.0695 | 0.2175 | 0.4383 | 0.0006 | 0.730 |
| 22 | 2.64 | 0.0752 | 0.2450 | 0.4961 | 0.0003 | 0.649 |
| 23 | 2.72 | 0.1342 | 0.4136 | 0.8309 | 0.0004 | 0.384 |
| 24 | 2.79 | 0.0923 | 0.2905 | 0.5856 | 0.0005 | 0.547 |
| 25 | 2.97 | 0.1057 | 0.3258 | 0.6547 | 0.0008 | 0.487 |
| 26 | 3.01 | 0.1352 | 0.4221 | 0.8502 | 0.0002 | 0.377 |
| 27 | 3.11 | 0.1164 | 0.3606 | 0.7253 | 0.0004 | 0.441 |
| 28 | 3.25 | 0.1486 | 0.4590 | 0.9244 | 0.0003 | 0.347 |
| 29 | 3.45 | 0.0900 | 0.2808 | 0.5657 | 0.0012 | 0.564 |
| 30 | 3.49 | 0.1046 | 0.3272 | 0.6588 | 0.0003 | 0.486 |
| 31 | 3.56 | 0.1320 | 0.4051 | 0.8139 | 0.0004 | 0.392 |
| 32 | 3.85 | 0.1418 | 0.4364 | 0.8790 | 0.0003 | 0.364 |
| 33 | 3.91 | 0.1659 | 0.5130 | 1.0326 | 0.0001 | 0.310 |
| 34 | 4.07 | 0.1308 | 0.4104 | 0.8275 | 0.0014 | 0.386 |
| 35 | 4.20 | 0.1890 | 0.5860 | 1.1789 | 0.0004 | 0.271 |
| 36 | 4.33 | 0.1458 | 0.4477 | 0.9009 | 0.0002 | 0.355 |
| 37 | 4.57 | 0.1002 | 0.3165 | 0.6395 | 0.0004 | 0.502 |
| 38 | 4.77 | 0.1168 | 0.3786 | 0.7677 | 0.0005 | 0.420 |
| 39 | 5.12 | 0.1320 | 0.4352 | 0.8856 | 0.0008 | 0.365 |
| 40 | 5.38 | 0.1297 | 0.4212 | 0.8541 | 0.0004 | 0.377 |
| 41 | 5.41 | 0.1791 | 0.5441 | 1.0937 | 0.0014 | 0.292 |
| 42 | 5.81 | 0.1392 | 0.4166 | 0.8366 | 0.0011 | 0.381 |
| 43 | 6.07 | 0.1303 | 0.4026 | 0.8126 | 0.0004 | 0.395 |
| 44 | 6.37 | 0.1174 | 0.3959 | 0.8162 | 0.0019 | 0.400 |
| 45 | 7.00 | 0.1408 | 0.5115 | 1.0725 | 0.0034 | 0.309 |
| 46 | 8.07 | 0.1952 | 0.5786 | 1.1672 | 0.0156 | 0.268 |
| 47 | 8.33 | 0.1849 | 0.5518 | 1.1137 | 0.0002 | 0.288 |
| 48 | 8.46 | 0.2376 | 0.7729 | 1.5872 | 0.0008 | 0.206 |
| 49 | 8.86 | 0.2683 | 0.8262 | 1.6882 | 0.0020 | 0.192 |
| 50 | 9.17 | 0.2038 | 0.6173 | 1.2631 | 0.0016 | 0.257 |
| 51 | 9.43 | 0.3356 | 0.9853 | 1.9923 | 0.0009 | 0.161 |
| 52 | 9.58 | 0.2141 | 0.6780 | 1.4034 | 0.0037 | 0.233 |
| 53 | 9.93 | 0.1806 | 0.5275 | 1.0749 | 0.0032 | 0.300 |
| 54 | 10.03 | 0.2906 | 0.8694 | 1.7685 | 0.0015 | 0.183 |
| 55 | 10.36 | 0.1794 | 0.5506 | 1.1502 | 0.0009 | 0.289 |
| 56 | 10.66 | 0.2263 | 0.6211 | 1.2451 | 0.0030 | 0.255 |
| 57 | 10.68 | 0.2089 | 0.6005 | 1.2194 | 0.0022 | 0.264 |
| 58 | 11.07 | 0.1844 | 0.5035 | 1.0077 | 0.0008 | 0.316 |
| 59 | 11.44 | 0.1799 | 0.5141 | 1.0437 | 0.0010 | 0.309 |
| 60 | 12.03 | 0.2257 | 0.5837 | 1.1536 | 0.0038 | 0.271 |
| 61 | 12.34 | 0.2284 | 0.5707 | 1.1220 | 0.0036 | 0.277 |
| 62 | 13.59 | 0.1674 | 0.4304 | 0.8847 | 0.0181 | 0.355 |
| 63 | 14.30 | 0.2847 | 0.6053 | 1.1598 | 0.0042 | 0.261 |
| 64 | 15.25 | 0.0823 | 0.2837 | 0.7051 | 0.0367 | 0.497 |
| 65 | 16.28 | 0.1554 | 0.3640 | 0.7041 | 0.0230 | 0.411 |
| 66 | 16.88 | 0.0896 | 0.2140 | 0.4274 | 0.0608 | 0.579 |
| 67 | 17.43 | 0.0948 | 0.2129 | 0.4180 | 0.0707 | 0.561 |
| 68 | 17.86 | 0.1272 | 0.3235 | 0.6475 | 0.0771 | 0.397 |
| 69 | 18.06 | 0.2030 | 0.5273 | 1.0621 | 0.0000 | 0.302 |
| 70 | 18.74 | 0.2562 | 0.5743 | 1.1182 | 0.0000 | 0.277 |
| 71 | 18.82 | 0.3069 | 0.6403 | 1.2513 | 0.0227 | 0.240 |
| 72 | 19.02 | 0.2289 | 0.4849 | 0.9428 | 0.0005 | 0.328 |
| 73 | 19.10 | 0.2239 | 0.4454 | 0.8517 | 0.0205 | 0.342 |
| 74 | 19.42 | 0.2802 | 0.6744 | 1.3891 | 0.0509 | 0.219 |
| 75 | 20.01 | 0.1962 | 0.3871 | 0.7327 | 0.0000 | 0.411 |
| 76 | 21.52 | 0.0581 | 0.1553 | 0.3109 | the rule fails | none |
| 77 | 21.61 | 0.0351 | 0.0865 | 0.1703 | the rule fails | none |
| 78 | 21.98 | 0.0361 | 0.0694 | 0.1291 | the rule fails | none |
| 79 | 22.05 | 0.0751 | 0.1544 | 0.2969 | the rule fails | none |
| 80 | 22.22 | 0.0425 | 0.0818 | 0.1517 | the rule fails | none |
| 81 | 22.48 | 0.0401 | 0.0958 | 0.1908 | 0.7700 | 0.184 |
| 82 | 25.30 | 0.1948 | 0.3629 | 0.7325 | 0.0000 | 0.439 |
| 83 | 28.05 | 0.2055 | 0.3050 | 0.5420 | 0.0000 | 0.522 |
| 84 | 28.11 | 0.3215 | 0.4493 | 0.7643 | 0.0756 | 0.303 |
| 85 | 28.56 | 0.4741 | 0.6110 | 0.9955 | 0.3873 | 0.159 |
| 86 | 29.01 | 0.3594 | 0.5123 | 0.8938 | the rule fails | none |
| 87 | 30.53 | 0.2016 | 0.2935 | 0.5134 | 0.0951 | 0.410 |
| 88 | 35.83 | 0.1205 | 0.4954 | 1.0665 | 1.1642 | 0.0959 |
| 89 | 36.45 | 0.2164 | 0.5936 | 1.1850 | the rule fails | none |
| 90 | 36.50 | 0.1852 | 0.5423 | 1.0956 | 1.6938 | 0.0712 |
| 91 | 36.79 | 0.1563 | 0.3536 | 0.6771 | 1.9941 | 0.0678 |
| 92 | 37.30 | 0.3452 | 0.9409 | 1.8603 | 0.6982 | 0.0971 |
| 93 | 37.52 | 0.2547 | 0.6590 | 1.2944 | 0.1996 | 0.185 |
| 94 | 38.12 | 0.6556 | 1.4799 | 2.7867 | 2.4660 | 0.0403 |
| 95 | 38.36 | 0.2347 | 0.5894 | 1.1412 | 0.0076 | 0.267 |
| 96 | 38.57 | 0.4037 | 0.9641 | 1.8440 | 0.7752 | 0.0915 |
| 97 | 38.88 | 0.2147 | 0.5864 | 1.1610 | 0.4387 | 0.155 |
| 98 | 39.33 | 0.3568 | 0.8270 | 1.5639 | 0.3700 | 0.133 |
| 99 | 39.82 | 0.2104 | 0.5258 | 1.0119 | 0.7088 | 0.129 |

Over the whole mesh at 300 K, with the branches numbered by frequency and the means weighted by heat capacity:

| Branch | Mean THz | Heat capacity (kJ/(m³ K)) | Mean speed (km/s) | Mean width (THz) | Particle conductivity (mW/(m K)) |
| --- | --- | --- | --- | --- | --- |
| 1 | 0.49 | 24.9 | 1.195 | 0.3582 | 45.6 |
| 2 | 0.70 | 25.6 | 0.959 | 0.3027 | 34.5 |
| 3 | 0.92 | 25.5 | 0.830 | 0.2492 | 14.0 |
| 4 | 1.06 | 25.7 | 0.671 | 0.2928 | 5.3 |
| 5 | 1.19 | 25.7 | 0.639 | 0.2457 | 3.7 |
| 6 | 1.29 | 25.7 | 0.511 | 0.2162 | 2.6 |
| 7 | 1.39 | 25.7 | 0.475 | 0.2198 | 2.4 |
| 8 | 1.48 | 25.6 | 0.496 | 0.2492 | 2.1 |
| 9 | 1.58 | 25.6 | 0.478 | 0.2163 | 2.0 |
| 10 | 1.68 | 25.6 | 0.356 | 0.2158 | 1.2 |
| 11 | 1.77 | 25.6 | 0.336 | 0.2263 | 0.9 |
| 12 | 1.85 | 25.6 | 0.339 | 0.2136 | 0.9 |
| 13 | 1.94 | 25.6 | 0.325 | 0.1962 | 0.9 |
| 14 | 2.01 | 25.5 | 0.297 | 0.2087 | 0.7 |
| 15 | 2.10 | 25.5 | 0.330 | 0.2102 | 0.9 |
| 16 | 2.19 | 25.5 | 0.347 | 0.2413 | 0.8 |
| 17 | 2.29 | 25.5 | 0.328 | 0.2324 | 0.8 |
| 18 | 2.36 | 25.5 | 0.317 | 0.2520 | 0.7 |
| 19 | 2.44 | 25.4 | 0.336 | 0.2336 | 0.8 |
| 20 | 2.54 | 25.4 | 0.279 | 0.2522 | 0.5 |
| 21 | 2.60 | 25.4 | 0.305 | 0.2476 | 0.6 |
| 22 | 2.71 | 25.4 | 0.261 | 0.2695 | 0.5 |
| 23 | 2.79 | 25.3 | 0.252 | 0.3075 | 0.4 |
| 24 | 2.89 | 25.3 | 0.280 | 0.2731 | 0.5 |
| 25 | 2.98 | 25.3 | 0.277 | 0.3133 | 0.4 |
| 26 | 3.11 | 25.2 | 0.296 | 0.3562 | 0.4 |
| 27 | 3.22 | 25.2 | 0.305 | 0.3420 | 0.5 |
| 28 | 3.33 | 25.2 | 0.308 | 0.3382 | 0.5 |
| 29 | 3.46 | 25.1 | 0.403 | 0.3407 | 0.8 |
| 30 | 3.58 | 25.1 | 0.287 | 0.3607 | 0.4 |
| 31 | 3.73 | 25.0 | 0.372 | 0.3571 | 0.7 |
| 32 | 3.90 | 24.9 | 0.466 | 0.4072 | 0.9 |
| 33 | 4.06 | 24.9 | 0.381 | 0.3871 | 0.6 |
| 34 | 4.24 | 24.8 | 0.547 | 0.4976 | 1.1 |
| 35 | 4.40 | 24.7 | 0.589 | 0.4991 | 1.1 |
| 36 | 4.60 | 24.6 | 0.614 | 0.4917 | 1.1 |
| 37 | 4.75 | 24.6 | 0.536 | 0.4820 | 0.9 |
| 38 | 4.95 | 24.5 | 0.548 | 0.4918 | 1.0 |
| 39 | 5.26 | 24.3 | 0.635 | 0.4703 | 1.4 |
| 40 | 5.48 | 24.2 | 0.409 | 0.4649 | 0.5 |
| 41 | 5.64 | 24.1 | 0.419 | 0.4428 | 0.6 |
| 42 | 5.93 | 23.9 | 0.383 | 0.3895 | 0.6 |
| 43 | 6.19 | 23.8 | 0.356 | 0.3882 | 0.5 |
| 44 | 6.43 | 23.6 | 0.349 | 0.4357 | 0.4 |
| 45 | 7.20 | 23.1 | 0.608 | 0.5052 | 1.1 |
| 46 | 8.04 | 22.5 | 0.273 | 0.5973 | 0.2 |
| 47 | 8.39 | 22.2 | 0.358 | 0.7299 | 0.3 |
| 48 | 8.61 | 22.0 | 0.456 | 0.7383 | 0.4 |
| 49 | 8.95 | 21.8 | 0.614 | 0.8804 | 0.6 |
| 50 | 9.22 | 21.6 | 0.553 | 0.8159 | 0.5 |
| 51 | 9.44 | 21.4 | 0.512 | 0.7246 | 0.5 |
| 52 | 9.64 | 21.2 | 0.522 | 0.7349 | 0.6 |
| 53 | 9.87 | 21.0 | 0.560 | 0.6718 | 0.6 |
| 54 | 10.07 | 20.8 | 0.689 | 0.6694 | 0.9 |
| 55 | 10.33 | 20.6 | 0.641 | 0.6166 | 0.8 |
| 56 | 10.59 | 20.4 | 0.667 | 0.6190 | 0.9 |
| 57 | 10.87 | 20.1 | 0.664 | 0.5864 | 1.0 |
| 58 | 11.20 | 19.9 | 0.686 | 0.5760 | 1.3 |
| 59 | 11.60 | 19.5 | 0.798 | 0.5690 | 1.6 |
| 60 | 11.91 | 19.2 | 0.698 | 0.6147 | 1.0 |
| 61 | 12.11 | 19.0 | 0.749 | 0.6065 | 1.3 |
| 62 | 13.62 | 17.6 | 0.263 | 0.4409 | 0.2 |
| 63 | 14.01 | 17.2 | 0.850 | 0.6189 | 1.3 |
| 64 | 15.24 | 16.1 | 0.240 | 0.2945 | 0.2 |
| 65 | 16.17 | 15.2 | 0.496 | 0.3745 | 0.7 |
| 66 | 16.79 | 14.6 | 0.211 | 0.3439 | 0.1 |
| 67 | 17.35 | 14.1 | 0.205 | 0.3527 | 0.1 |
| 68 | 17.86 | 13.6 | 0.106 | 0.4582 | 0.0 |
| 69 | 18.20 | 13.3 | 0.232 | 0.5872 | 0.1 |
| 70 | 18.83 | 12.7 | 0.247 | 0.6581 | 0.1 |
| 71 | 18.93 | 12.6 | 0.242 | 0.5820 | 0.1 |
| 72 | 19.15 | 12.4 | 0.273 | 0.5126 | 0.1 |
| 73 | 19.24 | 12.3 | 0.306 | 0.5436 | 0.1 |
| 74 | 19.39 | 12.2 | 0.187 | 0.7279 | 0.0 |
| 75 | 20.10 | 11.6 | 0.173 | 0.4783 | 0.0 |
| 76 | 21.50 | 10.4 | 0.095 | the rule fails | 0.0 |
| 77 | 21.64 | 10.3 | 0.193 | the rule fails | 0.0 |
| 78 | 21.92 | 10.1 | 0.136 | the rule fails | 0.0 |
| 79 | 22.06 | 10.0 | 0.211 | the rule fails | 0.0 |
| 80 | 22.23 | 9.9 | 0.294 | the rule fails | 0.1 |
| 81 | 22.38 | 9.7 | 0.249 | 1.9930 | 0.1 |
| 82 | 25.34 | 7.6 | 0.075 | 0.6879 | 0.0 |
| 83 | 28.08 | 6.0 | 0.072 | 0.5784 | 0.0 |
| 84 | 28.15 | 5.9 | 0.104 | 0.5660 | 0.0 |
| 85 | 28.55 | 5.7 | 0.054 | 0.7022 | 0.0 |
| 86 | 29.01 | 5.5 | 0.054 | the rule fails | 0.0 |
| 87 | 30.47 | 4.7 | 0.161 | 0.4289 | 0.0 |
| 88 | 35.75 | 2.8 | 0.722 | 3.5422 | 0.1 |
| 89 | 36.56 | 2.6 | 0.220 | the rule fails | 0.0 |
| 90 | 36.76 | 2.5 | 0.429 | 2.2967 | 0.0 |
| 91 | 37.10 | 2.4 | 0.749 | 1.8359 | 0.1 |
| 92 | 37.47 | 2.3 | 0.612 | 2.0258 | 0.0 |
| 93 | 37.77 | 2.2 | 0.802 | 1.7267 | 0.1 |
| 94 | 38.05 | 2.2 | 0.428 | 2.2032 | 0.0 |
| 95 | 38.60 | 2.1 | 0.600 | 2.0958 | 0.0 |
| 96 | 39.00 | 2.0 | 0.659 | 3.9416 | 0.1 |
| 97 | 39.39 | 1.9 | 1.117 | 1.6239 | 0.1 |
| 98 | 39.79 | 1.8 | 0.865 | 1.7215 | 0.1 |
| 99 | 40.70 | 1.6 | 1.836 | 1.6851 | 0.4 |

The heat capacity comes to 1.78 MJ/(m³ K), and the last column to 0.156 W/(m K). The mean mode moves at 0.44 km/s and has a width of 0.55 THz, against a mean spacing between branches of 41.58/99 = 0.42 THz. Weighted by the particle conductivity, the median speed is 1.68 km/s, the median lifetime 1.7 ps and the median mean free path 4.6 nm.

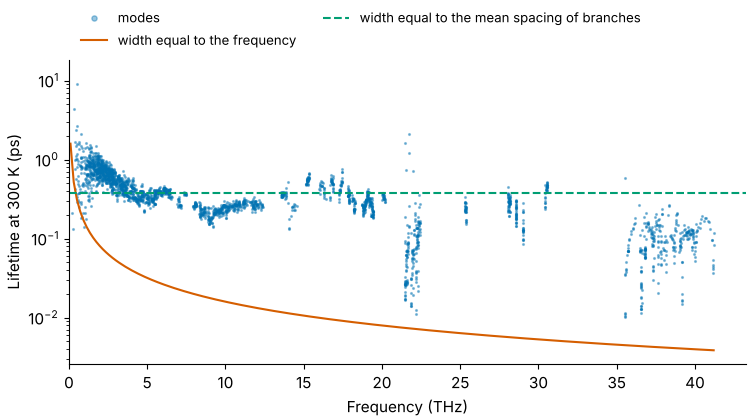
The lifetimes at 300 K of 2,500 modes of S83, picked at random from the mesh's distinct wave vectors. Modes below the dashed line overlap their neighbours, as do some above it where branches crowd. Below the solid line a mode would hardly oscillate, and 8 of those drawn lie there. The short lifetimes in flat branches from 21.5 THz up are probably artefacts of the rule for isotopes, which fails there.

#### The conductivity

Conductivities are in W/(m K). x, y and z are the Cartesian axes in which the conventional cell's unit vectors are a = (1.000, 0.001, 0.000), b = (−0.002, 1.000, 0.000), c = (−0.214, −0.222, 0.951).

| T (K) | xx | yy | zz | yz | xz | xy | Mean as particles | Mean between branches | Mean in total | Width ÷ frequency, capped at 100%, mean by heat capacity |
| --- | --- | --- | --- | --- | --- | --- | --- | --- | --- | --- |
| 50 | 1.756 | 0.382 | 0.603 | 0.170 | −0.165 | 0.034 | 0.818 | 0.096 | 0.914 | 2.6% |
| 100 | 1.075 | 0.321 | 0.477 | 0.166 | −0.062 | 0.017 | 0.421 | 0.203 | 0.624 | 4.5% |
| 150 | 0.908 | 0.338 | 0.479 | 0.176 | −0.032 | 0.011 | 0.292 | 0.283 | 0.575 | 6.1% |
| 200 | 0.846 | 0.362 | 0.497 | 0.184 | −0.018 | 0.006 | 0.225 | 0.343 | 0.568 | 7.6% |
| 300 | 0.811 | 0.406 | 0.537 | 0.198 | −0.006 | −0.001 | 0.156 | 0.428 | 0.584 | 10.1% |
| 400 | 0.817 | 0.442 | 0.574 | 0.210 | 0.000 | −0.006 | 0.121 | 0.490 | 0.611 | 12.4% |
| 500 | 0.834 | 0.474 | 0.607 | 0.221 | 0.004 | −0.011 | 0.099 | 0.539 | 0.638 | 14.5% |
| 600 | 0.854 | 0.500 | 0.635 | 0.230 | 0.006 | −0.015 | 0.085 | 0.579 | 0.663 | 16.6% |
| 750 | 0.885 | 0.534 | 0.672 | 0.243 | 0.009 | −0.020 | 0.070 | 0.628 | 0.697 | 19.8% |
| 900 | 0.914 | 0.562 | 0.703 | 0.255 | 0.010 | −0.024 | 0.059 | 0.667 | 0.727 | 22.9% |

At 300 K the principal values are 0.262, 0.680 and 0.811, and the terms between branches give 73% of the mean. From 300 to 600 K the mean goes as T to the power 0.18, where particles with a classical heat capacity would give −1. The value at 50 K hangs on few modes, and is the least sure.

With the heat capacity C, the mean conductivity gives the diffusivity κ/C, which sets how fast a change of temperature spreads, and the effusivity √(κC), which sets how much heat a surface takes up.

| T (K) | κ (W/(m K)) | C (MJ/(m³ K)) | Diffusivity (mm²/s) | Effusivity (W √s/(m² K)) |
| --- | --- | --- | --- | --- |
| 100 | 0.624 | 1.03 | 0.606 | 800 |
| 300 | 0.584 | 1.78 | 0.329 | 1020 |
| 600 | 0.663 | 2.22 | 0.299 | 1210 |

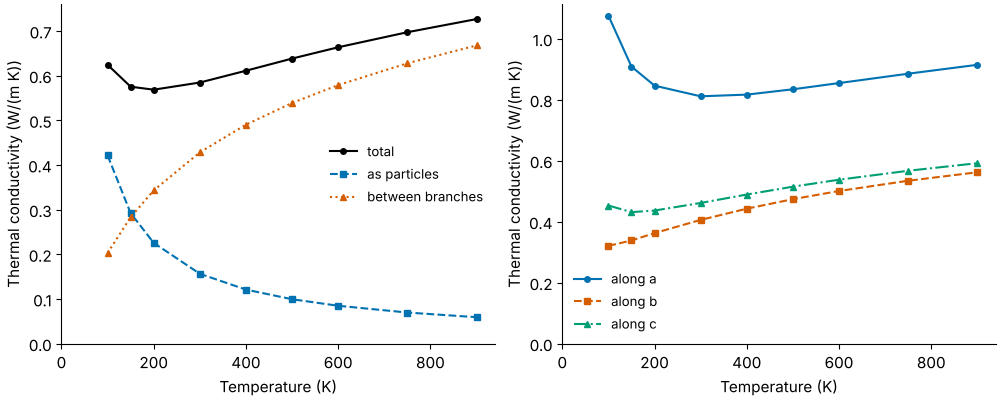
The lattice's thermal conductivity of S83, from the first run (on a mesh, with Lorentzian lines), as the mean over directions with its two parts (left), and in total along the conventional cell's axes (right).

#### Which phonons carry it

| Frequency (THz) | Particle conductivity at 300 K (mW/(m K)) |
| --- | --- |
| 0.00 to 2.07 | 117.1 |
| 2.07 to 4.15 | 11.5 |
| 4.15 to 6.22 | 8.5 |
| 6.22 to 8.29 | 2.0 |
| 8.29 to 10.37 | 4.9 |
| 10.37 to 12.44 | 7.4 |
| 12.44 to 14.52 | 1.7 |
| 14.52 to 16.59 | 0.9 |
| 16.59 to 18.66 | 0.4 |
| 18.66 to 20.74 | 0.5 |
| 20.74 to 22.81 | 0.3 |
| 22.81 to 24.88 | 0.0 |
| 24.88 to 26.96 | 0.0 |
| 26.96 to 29.03 | 0.0 |
| 29.03 to 31.11 | 0.0 |
| 31.11 to 33.18 | 0.0 |
| 33.18 to 35.25 | 0.0 |
| 35.25 to 37.33 | 0.2 |
| 37.33 to 39.40 | 0.3 |
| 39.40 to 41.47 | 0.6 |

| Mean free path up to (nm) | Share of the particle conductivity |
| --- | --- |
| 0.060 | 0.3% |
| 0.12 | 2.4% |
| 0.24 | 13.6% |
| 0.48 | 30.1% |
| 0.96 | 38.9% |
| 1.9 | 44.4% |
| 3.9 | 47.7% |
| 7.7 | 59.6% |
| 15 | 68.6% |

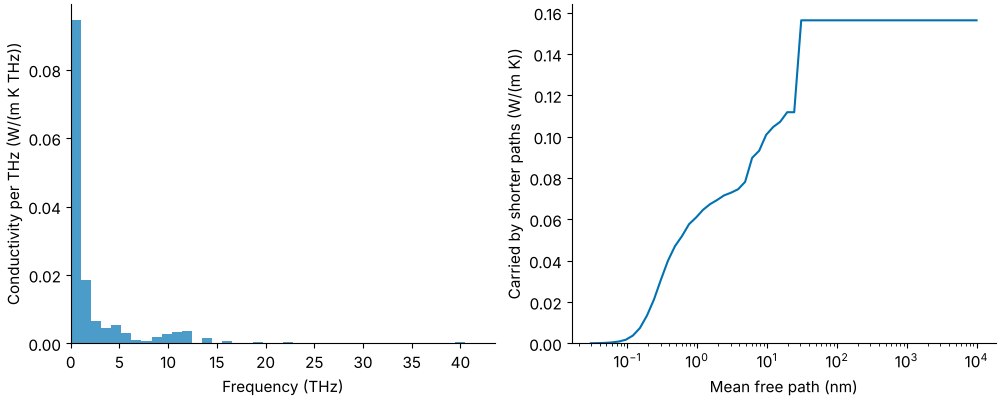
Which phonons of S83 carry the particle part of the conductivity at 300 K, by frequency (left) and accumulated over mean free path (right). Half of it comes from under 0.5 THz, and half from paths shorter than 4.6 nm.

Walls a distance L apart add a rate of about v/L to each mode. This is the mean conductivity with them, taking the terms between branches as unchanged, beside that of an isotopically pure crystal.

| T (K) | Large crystal | L = 10 nm | L = 30 nm | L = 100 nm | L = 1,000 nm | No isotopes |
| --- | --- | --- | --- | --- | --- | --- |
| 100 | 0.624 | 0.390 | 0.456 | 0.531 | 0.609 | 0.625 |
| 300 | 0.584 | 0.531 | 0.553 | 0.571 | 0.583 | 0.588 |
| 600 | 0.663 | 0.644 | 0.653 | 0.660 | 0.663 | 0.668 |

#### Convergence

At 300 K, as means over directions in W/(m K):

| Run | Wave vectors | Range of the constants (Å) | As particles | Between branches | Total |
| --- | --- | --- | --- | --- | --- |
| Main | 144 | 5.52 | 0.156 | 0.428 | 0.584 |
| Coarser mesh | 63 | 5.52 | 0.127 | 0.411 | 0.538 |
| Coarser mesh and shorter range | 63 | 4.52 | 0.143 | 0.403 | 0.546 |

The runs' differences give an error bar on the mean at 300 K. Where the finer mesh gives more, what a mesh misses is taken to go as its spacing.

| Source | Arithmetic | Change (W/(m K)) |
| --- | --- | --- |
| Mesh, carried on to an endless one | (0.584 − 0.538)/(∛(144/63) − 1) | 0.145 |
| Range of the constants | 0.546 − 0.538 | 0.008 |

The root of the sum of their squares is 0.145 W/(m K).

A finite mesh misses the longest sound waves, and relaxation times treat collisions that keep the crystal momentum as if they resisted the flow. Both tend to make the value too low, and leaving out four-phonon scattering and defects makes it too high.

### The polymorph's values

At 300 K the mean is 0.58 ± 0.15 W/(m K). That bar is the mean's alone, and covers the mesh and the range of the third-order constants, but those constants weren't tested against DFT for S83. It doesn't cover the harmonic supercell's size, four-phonon scattering, the shift of frequencies with temperature or defects, which may matter more.

At 300 K S83 conducts 0.811, 0.406 and 0.461 W/(m K) along its conventional axes a, b and c. Half of its particle part comes from mean free paths under 4.6 nm, and grains of 30 nm would bring the mean down to 0.553 W/(m K).

The formula for the coherence counts beating within one layer, chain or molecular unit as flow, even where no force joins that unit to the next. So it can overstate the conductivity across weak bonds, and with it the mean, which the bar doesn't cover. In S83 the modes' widths at 300 K average 10% of their frequencies, counting none as over 100%, and modes wider than their frequency hold 0.4% of the heat capacity. The theory takes the widths to be small, so the value is far rougher than its bar. In S83 a single mode and its images carry 17% of the particle part, which a finer mesh may change. With the force constants interpolated between the supercell's own wave vectors, S83 has imaginary modes down to 0.58i THz, which are left out of any sum that meets them. At q = (−1/19, 2/19, −2/19) in the conventional cell's reciprocal axes, interpolation gives 0.58i THz, and a supercell that holds that wave vector gives 0.23 THz. So that mode is an artefact of the interpolation. False softness tends to overstate the atoms' thermal motion, and makes other values that hang on the lowest modes less sure. In S83 54% of the rms force at 600 K isn't harmonic, so its values at that temperature and above are rough. For O in S83 45% of the rms force isn't harmonic at 300 K, so that element's motion is rough from there. No separate long-range electric term is added to the phonons, so the splitting of longitudinal from transverse optical modes is missing at Γ and rough near it. The values are for a perfect crystal, and assume that the phase survives at each temperature.

The terms between branches here have Lorentzian lines, which overstate the pairs of modes that lie far apart in frequency. A rough test took the modes as damped oscillators instead, with 16 wave vectors, a small supercell and the widths found before. At 300 K it lowers the mean conductivity of S83 by 14%, or 16% in the worst direction. So the values with Lorentzians are probably too high by about that much, which their bars don't cover.

Further known sources of error: the Lorentzian lines, which overstate the terms between branches.

## Inelastic neutron scattering of polymorph S83

The phonons here are calculated in the learned interatomic potential that was used for the structure search.

A neutron that creates a phonon loses that phonon's energy, so the scattering at each momentum transfer Q maps the spectrum. For one mode of angular frequency ω and eigenvector e, the strength is |Σ b·exp(−Q·U·Q/2)·(Q·e)/√m|²·(n + 1)·ħ/(2ω). Σ runs over the primitive cell's N atoms, b is the natural element's coherent scattering length in pymatgen's table, U the atom's mean square displacement, m its mass and n the mode's occupation. The dynamical matrix is taken at Q with the atoms' positions in its phases, so e already holds the phase factor through which the atoms interfere. S(Q, E) is the sum of the strengths in an energy bin, averaged over the directions of Q, and divided by N and by the bin's width. Modes under 0.1 THz are left out.

### Polymorph S83

The phonons are the learned potential's, from a supercell of 2178 atoms. In each of 40 shells of Q, 0.25 1/Å thick, 100 vectors were drawn at random. The table gives S(Q, E) in thousandths of fm² per meV and atom, averaged over ranges of Q in 1/Å. Empty rows are skipped. Below the optical modes the scattering comes from few of the vectors, and is the least sure. Warming fills the low modes, but its thermal factor also weakens every one-phonon line, so the warm spectrum can lie under the cold one at high energies.

| Energy (meV) | 20 K, Q 0 to 2 | 20 K, Q 2 to 4 | 20 K, Q 4 to 6 | 20 K, Q 6 to 8 | 20 K, Q 8 to 10 | 300 K, Q 2 to 10 |
| --- | --- | --- | --- | --- | --- | --- |
| 0.0 to 2.6 | 7.4 | 57.9 | 141.2 | 278.8 | 355.8 | 733.2 |
| 2.6 to 5.2 | 6.8 | 63.2 | 157.1 | 281.7 | 407.8 | 550.5 |
| 5.2 to 7.8 | 6.8 | 57.5 | 144.0 | 257.7 | 384.9 | 357.2 |
| 7.8 to 10.4 | 6.6 | 45.7 | 115.8 | 209.8 | 296.2 | 216.3 |
| 10.4 to 13.0 | 7.0 | 38.4 | 93.8 | 169.3 | 242.6 | 135.8 |
| 13.0 to 15.6 | 4.9 | 30.0 | 81.5 | 133.0 | 193.9 | 92.8 |
| 15.6 to 18.1 | 4.2 | 24.9 | 63.3 | 104.9 | 154.2 | 61.3 |
| 18.1 to 20.7 | 3.2 | 19.3 | 53.4 | 84.3 | 119.0 | 45.0 |
| 20.7 to 23.3 | 2.6 | 16.9 | 43.4 | 71.2 | 103.2 | 36.6 |
| 23.3 to 25.9 | 2.2 | 12.0 | 33.7 | 50.0 | 71.7 | 25.4 |
| 25.9 to 28.5 | 1.1 | 6.1 | 16.7 | 23.4 | 34.7 | 11.9 |
| 28.5 to 31.1 | 0.7 | 4.7 | 12.1 | 18.3 | 26.0 | 9.5 |
| 31.1 to 33.7 | 0.8 | 4.1 | 11.5 | 17.4 | 27.1 | 8.4 |
| 33.7 to 36.3 | 1.3 | 6.7 | 21.1 | 32.2 | 48.3 | 14.0 |
| 36.3 to 38.9 | 1.5 | 8.1 | 24.6 | 34.9 | 55.6 | 16.2 |
| 38.9 to 41.5 | 1.7 | 9.2 | 27.7 | 40.4 | 61.3 | 18.0 |
| 41.5 to 44.1 | 1.4 | 6.9 | 20.8 | 32.1 | 48.7 | 13.3 |
| 44.1 to 46.7 | 1.1 | 6.0 | 17.4 | 26.4 | 41.3 | 11.0 |
| 46.7 to 49.2 | 1.1 | 5.3 | 15.4 | 22.8 | 37.1 | 9.6 |
| 49.2 to 51.8 | 0.7 | 3.1 | 9.5 | 14.0 | 22.2 | 5.8 |
| 51.8 to 54.4 | 0.0 | 0.0 | 0.1 | 0.2 | 0.4 | 0.1 |
| 54.4 to 57.0 | 0.7 | 3.0 | 8.4 | 14.1 | 19.1 | 4.8 |
| 57.0 to 59.6 | 0.3 | 1.5 | 4.1 | 7.5 | 10.6 | 2.8 |
| 59.6 to 62.2 | 0.0 | 0.1 | 0.3 | 0.6 | 0.8 | 0.2 |
| 62.2 to 64.8 | 0.2 | 1.6 | 7.2 | 9.8 | 15.2 | 4.3 |
| 64.8 to 67.4 | 0.3 | 1.6 | 5.0 | 8.1 | 11.8 | 3.8 |
| 67.4 to 70.0 | 0.4 | 2.0 | 8.0 | 11.5 | 17.5 | 4.8 |
| 70.0 to 72.6 | 0.3 | 1.5 | 6.4 | 8.8 | 13.4 | 3.6 |
| 72.6 to 75.2 | 0.4 | 1.9 | 7.5 | 12.2 | 16.9 | 4.5 |
| 75.2 to 77.8 | 0.3 | 1.5 | 6.5 | 9.4 | 13.4 | 3.5 |
| 77.8 to 80.4 | 1.2 | 6.0 | 26.7 | 38.4 | 55.2 | 14.1 |
| 80.4 to 82.9 | 0.1 | 0.3 | 1.6 | 2.8 | 3.7 | 1.0 |
| 82.9 to 85.5 | 0.2 | 1.0 | 4.2 | 5.5 | 8.4 | 2.2 |
| 88.1 to 90.7 | 0.2 | 4.7 | 13.7 | 21.3 | 34.0 | 7.7 |
| 90.7 to 93.3 | 0.3 | 5.9 | 17.3 | 27.8 | 41.5 | 9.1 |
| 93.3 to 95.9 | 0.0 | 0.0 | 0.0 | 0.1 | 0.1 | 0.0 |
| 103.7 to 106.3 | 0.4 | 1.1 | 4.1 | 6.8 | 8.7 | 2.4 |
| 114.0 to 116.6 | 0.7 | 2.1 | 6.8 | 13.1 | 15.9 | 4.4 |
| 116.6 to 119.2 | 0.4 | 1.1 | 3.3 | 6.7 | 7.8 | 2.3 |
| 119.2 to 121.8 | 0.4 | 1.0 | 3.3 | 6.4 | 7.7 | 2.1 |
| 124.4 to 127.0 | 0.4 | 0.9 | 3.3 | 5.9 | 7.4 | 1.9 |
| 145.2 to 147.7 | 0.1 | 1.1 | 1.2 | 3.8 | 4.3 | 1.5 |
| 147.7 to 150.3 | 0.1 | 0.8 | 0.9 | 2.9 | 3.3 | 1.1 |
| 150.3 to 152.9 | 0.3 | 4.5 | 4.8 | 14.8 | 17.0 | 5.5 |
| 152.9 to 155.5 | 0.2 | 2.7 | 3.2 | 9.2 | 11.5 | 3.6 |
| 155.5 to 158.1 | 0.3 | 4.0 | 5.0 | 12.6 | 16.7 | 5.1 |
| 158.1 to 160.7 | 0.2 | 2.3 | 2.9 | 7.6 | 9.7 | 3.0 |
| 160.7 to 163.3 | 0.2 | 2.3 | 3.0 | 8.0 | 9.7 | 2.9 |
| 163.3 to 165.9 | 0.2 | 2.6 | 3.1 | 7.3 | 10.9 | 3.1 |
| 165.9 to 168.5 | 0.0 | 0.4 | 0.5 | 1.4 | 1.7 | 0.5 |
| 168.5 to 171.1 | 0.1 | 1.0 | 1.2 | 2.6 | 3.8 | 1.1 |
| 171.1 to 173.7 | 0.0 | 0.0 | 0.0 | 0.1 | 0.1 | 0.0 |

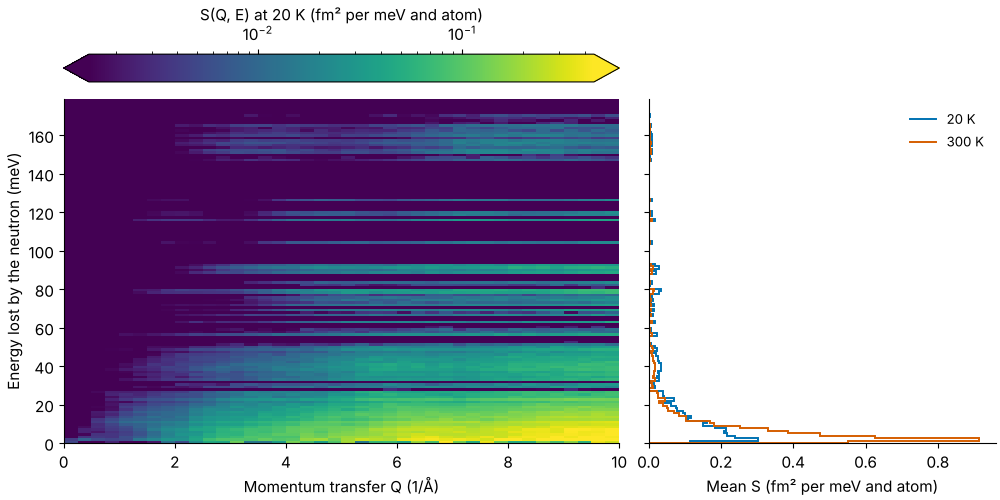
The coherent one-phonon scattering by a powder of S83 at 20 K (left, on a logarithmic scale), and its mean over Q from 2 to 10 1/Å at two temperatures (right). The speckle comes from sampling 100 vectors in each shell of Q.

These are the peaks of the mean spectrum at 20 K. A peak is a bin, 1.30 meV wide, that stands over three combined standard errors above the dip between it and any higher one. The search starts after the first bin that lies wholly above 0.1 THz, and at most the ten highest are listed. The spectrum is highest at 1.9 meV, with S = 0.3013 ±0.0104, but that bin doesn't pass this test, so the table omits it.

| Energy (meV) | THz | S (fm² per meV and atom) | Standard error of S over ten batches of directions |
| --- | --- | --- | --- |
| 11.0 | 2.66 | 0.1618 | ±0.0025 |
| 13.6 | 3.29 | 0.1175 | ±0.0013 |
| 22.7 | 5.48 | 0.0712 | ±0.0012 |
| 33.0 | 7.99 | 0.0296 | ±0.0006 |
| 35.6 | 8.62 | 0.0296 | ±0.0005 |
| 38.2 | 9.24 | 0.0355 | ±0.0007 |
| 48.6 | 11.75 | 0.0243 | ±0.0004 |
| 56.4 | 13.63 | 0.0223 | ±0.0005 |
| 79.7 | 19.27 | 0.0334 | ±0.0005 |
| 91.4 | 22.09 | 0.0284 | ±0.0009 |

### Limits

As a test, six supercells were drawn from the harmonic phonons' own distribution of displacements, with zero-point motion. This is the rms force that the harmonic constants miss in them, as a share of the whole, at the first of 100, 300 and 600 K where it passes 40%. The test's supercell is smaller than the phonons', and has harmonic constants of its own. A large share need not shift an element's mean frequency much.

| T (K) | All atoms of S83 | B | O | Sn | Pb |
| --- | --- | --- | --- | --- | --- |
| 300 | 39% | 29% | 45% | 34% | 35% |
| 600 | 54% | 38% | 62% | 45% | 51% |

The bars cover the sampling alone. Incoherent scattering, absorption, scattering by several phonons and the modes' widths are left out, as is which Q and E an instrument can reach. With the force constants interpolated between the supercell's own wave vectors, S83 has imaginary modes down to 0.58i THz, which are left out of any sum that meets them. At q = (−1/19, 2/19, −2/19) in the conventional cell's reciprocal axes, interpolation gives 0.58i THz, and a supercell that holds that wave vector gives 0.23 THz. So that mode is an artefact of the interpolation. False softness tends to overstate the atoms' thermal motion, and makes other values that hang on the lowest modes less sure. In S83 54% of the rms force at 600 K isn't harmonic, so its values at that temperature and above are rough. For O in S83 45% of the rms force isn't harmonic at 300 K, so that element's motion is rough from there. No separate long-range electric term is added to the phonons, so the splitting of longitudinal from transverse optical modes is missing at Γ and rough near it. Neutrons are strongly absorbed by natural B, and that absorption is left out.

## Powder patterns and thermal motion of polymorph S83

DFT here is VASP in r²SCAN+rVV10.

The phonons here are calculated in the learned interatomic potential that was used for the structure search.

A powder pattern is how a laboratory would recognise the phase. The lines' places follow from the cell by Bragg's law, λ = 2d sin θ, and their strengths from the structure factor F = Σ f·exp(−2π² g·U·g)·exp(2πi g·r), summed over the atoms. Here g is the reciprocal vector of length 1/d, r an atom's place, U its tensor of mean square displacements, and f its scattering strength. For X-rays f starts at the atomic number and falls with sin θ/λ, and for neutrons it's a fixed length, which doesn't grow with the atomic number. Both come from standard tables for neutral, natural atoms. The wavelength is set to λ = 1.5406 Å (copper Kα₁) throughout.

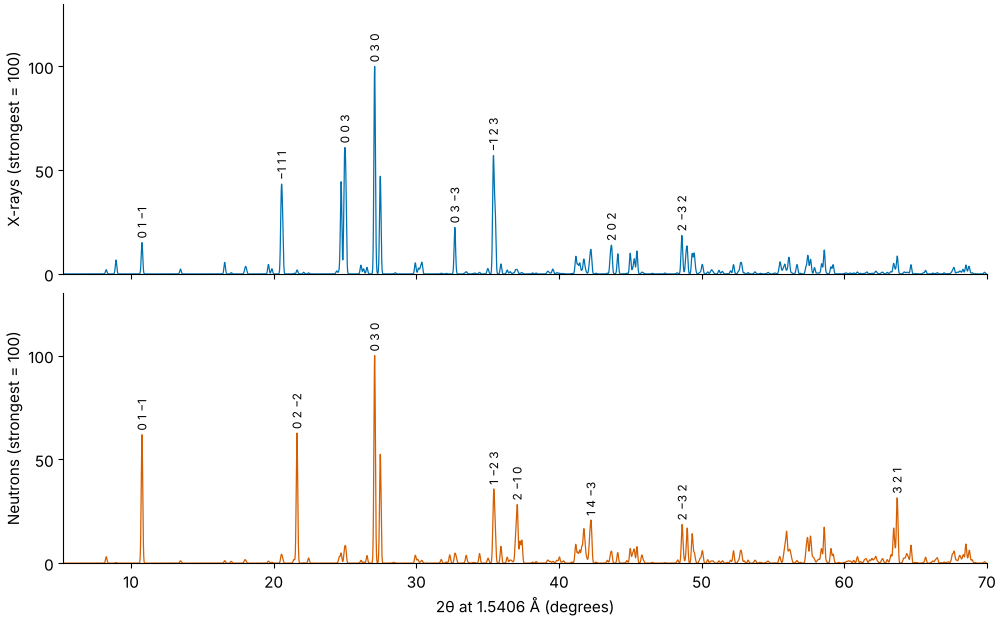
The calculated powder pattern of S83, for X-rays (top) and neutrons (bottom). Lines are given a full width of 0.12°, and some strong peaks are labelled, in the conventional cell of S83, by the reflection that adds the most at their top.

### Polymorph S83

DFT's static cell, in P1, has a = 5.027, b = 10.030 and c = 11.127 Å, with α = 101.8°, β = 102.5° and γ = 90.2°. The thermal strain comes from the learned potential's phonons in twelve strained cells. To first order it is the elastic compliance times Σ E·γ/V, where E is a mode's energy with its zero-point part, γ its Grüneisen tensor and V the volume. At 300 K that gives 0.46%, 0.91% and 0.82% along a, b and c. The cell then has a = 5.050, b = 10.120 and c = 11.218 Å, with α = 102.2°, β = 102.3° and γ = 90.7°, which is 2.1% larger in volume. The fractional coordinates are left as DFT's.

#### Thermal motion

An atom of mass m has U = Σ E·e·e*/(m·ω²), averaged over the mesh's wave vectors and summed over the branches, where E is a mode's energy with its zero-point part and e the atom's part of its eigenvector. These come from the learned potential's harmonic phonons, on a mesh of 14×6×6. A finite mesh misses a little of the longest waves' motion. At 300 K the distinct sites have the following, in Å², with B = 8π²U for the mean.

| Element and Wyckoff letter | x | y | z | Least U | Middle | Greatest | Mean U | B |
| --- | --- | --- | --- | --- | --- | --- | --- | --- |
| B a | 0.1577 | 0.6215 | 0.8478 | 0.0098 | 0.0154 | 0.0345 | 0.0199 | 1.57 |
| B a | 0.7486 | 0.1724 | 0.9641 | 0.0102 | 0.0114 | 0.0239 | 0.0152 | 1.20 |
| B a | 0.2574 | 0.8332 | 0.0265 | 0.0094 | 0.0121 | 0.0454 | 0.0223 | 1.76 |
| B a | 0.4137 | 0.4958 | 0.3070 | 0.0109 | 0.0126 | 0.0370 | 0.0202 | 1.59 |
| B a | 0.9212 | 0.1588 | 0.3580 | 0.0095 | 0.0106 | 0.0285 | 0.0162 | 1.28 |
| B a | 0.0405 | 0.8288 | 0.6298 | 0.0099 | 0.0106 | 0.0254 | 0.0153 | 1.21 |
| O a | 0.6885 | 0.2471 | 0.0727 | 0.0105 | 0.0275 | 0.0450 | 0.0277 | 2.18 |
| O a | 0.3206 | 0.7171 | 0.9460 | 0.0098 | 0.0161 | 0.0486 | 0.0249 | 1.96 |
| O a | 0.2408 | 0.4130 | 0.2069 | 0.0107 | 0.0211 | 0.1197 | 0.0505 | 3.99 |
| O a | 0.6911 | 0.4870 | 0.3175 | 0.0125 | 0.0181 | 0.0448 | 0.0251 | 1.98 |
| O a | 0.2835 | 0.5364 | 0.7688 | 0.0135 | 0.0165 | 0.1166 | 0.0489 | 3.86 |
| O a | 0.8809 | 0.6184 | 0.8294 | 0.0092 | 0.0167 | 0.0468 | 0.0243 | 1.91 |
| O a | 0.3117 | 0.5895 | 0.3922 | 0.0121 | 0.0152 | 0.0403 | 0.0225 | 1.78 |
| O a | 0.9907 | 0.0536 | 0.2733 | 0.0107 | 0.0209 | 0.0667 | 0.0328 | 2.59 |
| O a | 0.2891 | 0.8292 | 0.5990 | 0.0103 | 0.0179 | 0.0594 | 0.0292 | 2.30 |
| O a | 0.8238 | 0.7418 | 0.5614 | 0.0099 | 0.0232 | 0.0470 | 0.0267 | 2.11 |
| O a | 0.9958 | 0.8692 | 0.0276 | 0.0112 | 0.0157 | 0.0424 | 0.0231 | 1.82 |
| O a | 0.4727 | 0.9125 | 0.1035 | 0.0103 | 0.0201 | 0.1062 | 0.0455 | 3.60 |
| O a | 0.0157 | 0.9151 | 0.7413 | 0.0102 | 0.0172 | 0.0435 | 0.0236 | 1.86 |
| O a | 0.6206 | 0.3950 | 0.5959 | 0.0107 | 0.0188 | 0.0289 | 0.0195 | 1.54 |
| O a | 0.0116 | 0.1824 | 0.9489 | 0.0111 | 0.0173 | 0.0509 | 0.0264 | 2.09 |
| O a | 0.5548 | 0.0850 | 0.8770 | 0.0100 | 0.0176 | 0.0442 | 0.0239 | 1.89 |
| O a | 0.6535 | 0.1824 | 0.3618 | 0.0096 | 0.0165 | 0.0511 | 0.0257 | 2.03 |
| O a | 0.1232 | 0.2471 | 0.4398 | 0.0096 | 0.0172 | 0.0630 | 0.0300 | 2.36 |
| Sn a | 0.8506 | 0.8562 | 0.1914 | 0.0148 | 0.0177 | 0.0324 | 0.0216 | 1.71 |
| Sn a | 0.4657 | 0.7907 | 0.4432 | 0.0126 | 0.0134 | 0.0223 | 0.0161 | 1.27 |
| Sn a | 0.5076 | 0.1905 | 0.5226 | 0.0119 | 0.0142 | 0.0212 | 0.0157 | 1.24 |
| Sn a | 0.6462 | 0.4363 | 0.7866 | 0.0112 | 0.0168 | 0.0258 | 0.0179 | 1.42 |
| Pb a | 0.8185 | 0.4718 | 0.1325 | 0.0152 | 0.0241 | 0.0313 | 0.0235 | 1.85 |
| Pb a | 0.9919 | 0.4939 | 0.5167 | 0.0131 | 0.0166 | 0.0217 | 0.0171 | 1.35 |
| Pb a | 0.6465 | 0.8438 | 0.8178 | 0.0107 | 0.0171 | 0.0224 | 0.0167 | 1.32 |
| Pb a | 0.1492 | 0.1386 | 0.7707 | 0.0127 | 0.0155 | 0.0202 | 0.0161 | 1.27 |
| Pb a | 0.3208 | 0.1656 | 0.1516 | 0.0123 | 0.0185 | 0.0316 | 0.0208 | 1.64 |

| T (K) | Mean U of B | Mean U of O | Mean U of Sn | Mean U of Pb |
| --- | --- | --- | --- | --- |
| 0 | 0.0034 | 0.0050 | 0.0018 | 0.0015 |
| 100 | 0.0074 | 0.0113 | 0.0062 | 0.0065 |
| 200 | 0.0127 | 0.0202 | 0.0120 | 0.0126 |
| 300 | 0.0182 | 0.0295 | 0.0179 | 0.0189 |
| 400 | 0.0237 | 0.0388 | 0.0237 | 0.0251 |
| 600 | 0.0350 | 0.0578 | 0.0355 | 0.0376 |
| 900 | 0.0520 | 0.0863 | 0.0533 | 0.0564 |

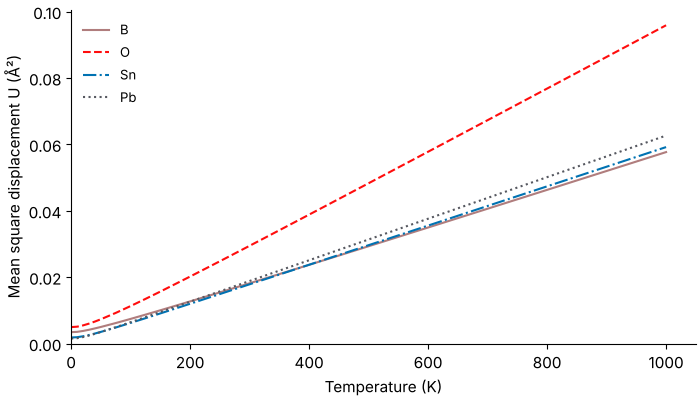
The harmonic mean square displacement along one direction in S83, averaged over directions and over each element's atoms. What remains at 0 K is zero-point motion.

#### The strongest X-ray line, worked through

For 0 3 0, d = 3.2906 Å, so 2θ = 27.08° and sin θ/λ = 0.1519 per Å. Each element's sum is over its atoms in the calculated cell of 33, and holds their phases and thermal factors.

| Element | f (electrons) | Sum, real part | Imaginary part |
| --- | --- | --- | --- |
| B | 3.29 | −4.151 | −0.521 |
| O | 6.44 | −2.888 | −1.611 |
| Sn | 43.19 | −2.771 | 0.780 |
| Pb | 73.47 | −4.530 | 0.915 |

Adding f times each sum gives |F| = 492.8 electrons. The line's strength is |F|² times the number of equivalent reflections, 2, times the Lorentz and polarisation factor (1 + cos²2θ)/(sin²θ·cos θ) = 33.7. Neutrons have the same form without the factor 1 + cos²2θ.

#### Lines

From 2θ = 3.1° to 70°, 261 distinct reflections reach 1% of the strongest for X-rays or for neutrons. These are the 150 strongest. Reflections that overlap are listed apart.

| h k l | d (Å) | 2θ (°) | Equivalents | X-ray F (electrons) | X-ray strength (strongest = 100) | Neutron F (fm) | Neutron strength (strongest = 100) |
| --- | --- | --- | --- | --- | --- | --- | --- |
| 0 0 1 | 10.6919 | 8.26 | 2 | 28.3 | 3.7 | 7.7 | 5.0 |
| 0 1 0 | 9.8717 | 8.95 | 2 | 55.8 | 12.4 | 2.4 | 0.4 |
| 0 1 −1 | 8.2083 | 10.77 | 2 | 100.9 | 27.9 | 44.5 | 99.5 |
| 0 1 1 | 6.5686 | 13.47 | 2 | 50.0 | 4.4 | 7.6 | 1.8 |
| 0 0 2 | 5.3459 | 16.57 | 2 | 95.1 | 10.3 | 9.4 | 1.9 |
| 1 0 0 | 4.9249 | 18.00 | 2 | 60.9 | 3.6 | 8.7 | 1.4 |
| 1 0 −1 | 4.9033 | 18.08 | 2 | 63.4 | 3.8 | 5.6 | 0.6 |
| 1 −1 0 | 4.5177 | 19.63 | 2 | 101.9 | 8.4 | 10.2 | 1.6 |
| 1 1 −1 | 4.4640 | 19.87 | 2 | 76.8 | 4.6 | 6.6 | 0.7 |
| −1 1 1 | 4.3222 | 20.53 | 2 | 216.1 | 34.3 | 17.7 | 4.4 |
| 0 1 2 | 4.3199 | 20.54 | 2 | 204.0 | 30.5 | 10.1 | 1.4 |
| 1 1 0 | 4.3040 | 20.62 | 2 | 243.2 | 43.1 | 15.2 | 3.2 |
| 0 2 −2 | 4.1041 | 21.64 | 2 | 44.3 | 1.3 | 88.5 | 100.0 |
| 1 1 −2 | 3.9567 | 22.45 | 2 | 39.5 | 1.0 | 18.4 | 4.0 |
| 0 1 −3 | 3.6158 | 24.60 | 2 | 75.0 | 2.8 | 22.0 | 4.8 |
| 1 −2 0 | 3.5970 | 24.73 | 2 | 405.9 | 82.1 | 27.9 | 7.7 |
| 0 0 3 | 3.5640 | 24.96 | 2 | 426.4 | 88.9 | 31.4 | 9.5 |
| 1 2 −1 | 3.5513 | 25.05 | 2 | 398.6 | 77.1 | 33.3 | 10.7 |
| −1 2 1 | 3.4102 | 26.11 | 2 | 83.0 | 3.1 | 4.1 | 0.1 |
| 1 −2 1 | 3.4083 | 26.12 | 2 | 104.3 | 4.8 | 15.2 | 2.0 |
| 1 2 0 | 3.3852 | 26.31 | 2 | 102.0 | 4.6 | 10.1 | 0.9 |
| 1 2 −2 | 3.3554 | 26.54 | 2 | 113.0 | 5.5 | 26.1 | 5.9 |
| 0 3 0 | 3.2906 | 27.08 | 2 | 492.8 | 100.0 | 98.6 | 80.6 |
| 1 −1 2 | 3.2895 | 27.09 | 2 | 449.7 | 83.2 | 98.6 | 80.5 |
| 0 2 2 | 3.2843 | 27.13 | 2 | 82.9 | 2.8 | 8.9 | 0.7 |
| 1 0 2 | 3.2794 | 27.17 | 2 | 93.7 | 3.6 | 7.8 | 0.5 |
| 1 0 −3 | 3.2477 | 27.44 | 2 | 110.1 | 4.9 | 15.4 | 1.9 |
| 1 1 −3 | 3.2433 | 27.48 | 2 | 456.1 | 83.0 | 101.1 | 82.3 |
| 1 −2 2 | 2.9831 | 29.93 | 2 | 167.1 | 9.3 | 28.4 | 5.5 |
| 0 3 1 | 2.9669 | 30.10 | 2 | 34.8 | 0.4 | 20.1 | 2.7 |
| 1 1 2 | 2.9608 | 30.16 | 2 | 121.8 | 4.9 | 8.1 | 0.4 |
| −1 1 3 | 2.9478 | 30.30 | 2 | 129.2 | 5.4 | 10.5 | 0.7 |
| 1 2 −3 | 2.9381 | 30.40 | 2 | 172.8 | 9.6 | 17.8 | 2.1 |
| 1 −3 0 | 2.8160 | 31.75 | 2 | 45.5 | 0.6 | 21.4 | 2.8 |
| 1 −3 1 | 2.7657 | 32.34 | 2 | 14.6 | 0.1 | 32.8 | 6.4 |
| 0 3 −3 | 2.7361 | 32.70 | 2 | 381.8 | 40.1 | 29.4 | 5.0 |
| 1 3 −2 | 2.7289 | 32.79 | 2 | 40.4 | 0.4 | 27.1 | 4.2 |
| 0 0 4 | 2.6730 | 33.50 | 2 | 84.9 | 1.9 | 32.1 | 5.7 |
| 1 0 −4 | 2.6023 | 34.44 | 2 | 64.5 | 1.0 | 24.0 | 3.0 |
| 0 2 −4 | 2.6023 | 34.44 | 2 | 38.8 | 0.4 | 28.8 | 4.4 |
| 0 3 2 | 2.5620 | 34.99 | 2 | 122.5 | 3.6 | 18.2 | 1.7 |
| 1 −3 2 | 2.5578 | 35.05 | 2 | 94.9 | 2.1 | 23.5 | 2.8 |
| 1 2 2 | 2.5344 | 35.39 | 2 | 446.9 | 46.2 | 57.5 | 16.6 |
| −1 2 3 | 2.5329 | 35.41 | 2 | 436.1 | 44.0 | 52.3 | 13.7 |
| 1 −2 3 | 2.5305 | 35.44 | 2 | 233.1 | 12.5 | 56.4 | 15.9 |
| 0 4 −1 | 2.5297 | 35.46 | 2 | 204.0 | 9.6 | 57.4 | 16.5 |
| 2 0 −1 | 2.5246 | 35.53 | 2 | 462.0 | 49.0 | 64.4 | 20.6 |
| 1 2 −4 | 2.4972 | 35.93 | 2 | 199.3 | 8.9 | 51.6 | 13.0 |
| 0 4 0 | 2.4679 | 36.37 | 2 | 126.7 | 3.5 | 30.9 | 4.6 |
| −1 3 2 | 2.4301 | 36.96 | 2 | 127.0 | 3.4 | 63.2 | 18.5 |
| 2 −1 0 | 2.4240 | 37.06 | 2 | 84.6 | 1.5 | 61.8 | 17.6 |
| 1 1 3 | 2.4228 | 37.08 | 2 | 97.3 | 2.0 | 58.1 | 15.5 |
| 1 3 1 | 2.4204 | 37.11 | 2 | 39.0 | 0.3 | 58.7 | 15.8 |
| −1 1 4 | 2.4105 | 37.27 | 2 | 47.8 | 0.5 | 60.0 | 16.4 |
| 2 1 −2 | 2.4022 | 37.41 | 2 | 79.7 | 1.3 | 61.7 | 17.3 |
| 0 4 −3 | 2.2768 | 39.55 | 2 | 118.7 | 2.6 | 9.4 | 0.4 |
| 1 3 −4 | 2.2502 | 40.04 | 2 | 63.0 | 0.7 | 34.7 | 4.8 |
| 0 1 −5 | 2.1920 | 41.15 | 2 | 142.9 | 3.4 | 40.3 | 6.2 |
| 0 3 3 | 2.1895 | 41.20 | 2 | 282.7 | 13.2 | 51.0 | 9.9 |
| 2 1 1 | 2.1830 | 41.32 | 2 | 212.7 | 7.4 | 45.3 | 7.8 |
| −2 1 3 | 2.1763 | 41.46 | 2 | 242.3 | 9.6 | 50.8 | 9.7 |
| −1 4 1 | 2.1694 | 41.60 | 2 | 128.0 | 2.7 | 54.4 | 11.1 |
| 2 −2 1 | 2.1659 | 41.67 | 2 | 56.9 | 0.5 | 28.0 | 2.9 |
| 1 −4 2 | 2.1624 | 41.74 | 2 | 259.4 | 10.8 | 73.5 | 20.1 |
| 1 0 4 | 2.1581 | 41.82 | 2 | 146.3 | 3.4 | 52.5 | 10.2 |
| 0 2 −5 | 2.1414 | 42.16 | 2 | 224.4 | 7.9 | 57.8 | 12.2 |
| 0 0 5 | 2.1384 | 42.23 | 2 | 195.6 | 6.0 | 42.2 | 6.5 |
| 1 4 −3 | 2.1370 | 42.26 | 2 | 269.1 | 11.3 | 72.0 | 18.9 |
| 2 2 −3 | 2.1351 | 42.30 | 2 | 150.7 | 3.5 | 46.3 | 7.8 |
| 0 4 2 | 2.0738 | 43.61 | 2 | 316.5 | 14.6 | 39.5 | 5.4 |
| 2 0 2 | 2.0698 | 43.70 | 2 | 386.4 | 21.6 | 47.7 | 7.8 |
| 2 0 −4 | 2.0506 | 44.13 | 2 | 355.3 | 17.9 | 45.1 | 6.9 |
| −2 3 1 | 2.0129 | 45.00 | 2 | 364.6 | 18.0 | 55.2 | 9.9 |
| 0 3 −5 | 2.0059 | 45.17 | 2 | 163.1 | 3.6 | 44.2 | 6.3 |
| 0 1 5 | 2.0008 | 45.29 | 2 | 285.4 | 10.9 | 41.9 | 5.7 |
| 2 3 −1 | 1.9932 | 45.47 | 2 | 392.2 | 20.4 | 63.2 | 12.8 |
| 1 3 −5 | 1.9790 | 45.81 | 2 | 86.6 | 1.0 | 33.3 | 3.5 |
| 1 −5 0 | 1.8722 | 48.59 | 2 | 388.2 | 17.2 | 37.5 | 4.0 |
| 2 −3 2 | 1.8705 | 48.64 | 2 | 425.8 | 20.6 | 93.4 | 24.9 |
| 2 −1 3 | 1.8676 | 48.72 | 2 | 54.5 | 0.3 | 31.0 | 2.7 |
| 1 −1 5 | 1.8609 | 48.90 | 2 | 351.6 | 13.9 | 36.8 | 3.8 |
| 1 5 −1 | 1.8577 | 48.99 | 2 | 435.6 | 21.2 | 96.7 | 26.4 |
| 1 1 −6 | 1.8455 | 49.34 | 2 | 380.9 | 16.0 | 85.3 | 20.3 |
| 2 3 −4 | 1.8408 | 49.48 | 2 | 371.2 | 15.1 | 37.2 | 3.8 |
| 1 −5 2 | 1.8399 | 49.50 | 2 | 135.9 | 2.0 | 34.2 | 3.2 |
| 1 −2 5 | 1.8374 | 49.57 | 2 | 166.7 | 3.0 | 19.3 | 1.0 |
| 1 5 −3 | 1.8218 | 50.03 | 2 | 149.7 | 2.4 | 30.1 | 2.5 |
| 1 2 −6 | 1.8201 | 50.08 | 2 | 179.7 | 3.4 | 41.7 | 4.7 |
| 2 −4 0 | 1.7985 | 50.72 | 2 | 157.7 | 2.6 | 17.0 | 0.8 |
| 0 0 6 | 1.7820 | 51.22 | 2 | 179.0 | 3.2 | 26.0 | 1.8 |
| 1 −5 3 | 1.7496 | 52.24 | 2 | 290.5 | 8.2 | 60.4 | 9.3 |
| 0 3 −6 | 1.7348 | 52.72 | 2 | 282.9 | 7.6 | 56.5 | 8.0 |
| 1 5 −4 | 1.7321 | 52.81 | 2 | 274.2 | 7.1 | 49.9 | 6.2 |
| −2 3 4 | 1.6547 | 55.49 | 2 | 208.2 | 3.7 | 32.8 | 2.5 |
| 2 3 2 | 1.6535 | 55.53 | 2 | 241.8 | 4.9 | 20.2 | 0.9 |
| 3 1 −1 | 1.6479 | 55.74 | 2 | 222.3 | 4.1 | 19.4 | 0.9 |
| −1 4 4 | 1.6472 | 55.76 | 2 | 70.9 | 0.4 | 41.8 | 4.0 |
| 0 6 0 | 1.6453 | 55.83 | 2 | 223.2 | 4.1 | 27.5 | 1.7 |
| 2 −2 4 | 1.6447 | 55.85 | 2 | 171.2 | 2.4 | 26.2 | 1.6 |
| 2 2 3 | 1.6441 | 55.88 | 2 | 55.7 | 0.3 | 53.5 | 6.5 |
| 0 5 −5 | 1.6417 | 55.97 | 2 | 152.1 | 1.9 | 92.6 | 19.5 |
| 3 0 0 | 1.6416 | 55.97 | 2 | 35.6 | 0.1 | 35.8 | 2.9 |
| −2 2 5 | 1.6384 | 56.09 | 2 | 105.5 | 0.9 | 44.3 | 4.4 |
| 1 −4 5 | 1.6380 | 56.10 | 2 | 254.9 | 5.3 | 10.4 | 0.2 |
| 0 6 −3 | 1.6371 | 56.14 | 2 | 303.0 | 7.5 | 37.2 | 3.1 |
| 0 3 5 | 1.6361 | 56.17 | 2 | 168.4 | 2.3 | 43.2 | 4.2 |
| 3 0 −3 | 1.6344 | 56.24 | 2 | 81.8 | 0.5 | 52.1 | 6.1 |
| 1 4 −6 | 1.6222 | 56.70 | 2 | 248.0 | 4.9 | 11.6 | 0.3 |
| −2 4 3 | 1.6062 | 57.31 | 2 | 258.0 | 5.2 | 26.4 | 1.5 |
| 1 −6 1 | 1.6058 | 57.33 | 2 | 61.7 | 0.3 | 48.6 | 5.2 |
| 2 −4 3 | 1.6051 | 57.36 | 2 | 43.1 | 0.1 | 44.6 | 4.3 |
| −3 2 1 | 1.6032 | 57.43 | 2 | 340.1 | 9.0 | 80.0 | 14.0 |
| 1 2 5 | 1.6022 | 57.47 | 2 | 322.2 | 8.1 | 37.7 | 3.1 |
| 2 4 1 | 1.5988 | 57.61 | 2 | 296.3 | 6.8 | 79.6 | 13.7 |
| −1 2 6 | 1.5974 | 57.66 | 2 | 324.8 | 8.1 | 64.3 | 9.0 |
| 1 −2 6 | 1.5962 | 57.71 | 2 | 63.7 | 0.3 | 43.3 | 4.1 |
| 1 6 −2 | 1.5935 | 57.82 | 2 | 24.6 | 0.0 | 42.0 | 3.8 |
| 3 2 −2 | 1.5909 | 57.92 | 2 | 268.4 | 5.5 | 29.2 | 1.8 |
| 2 4 −5 | 1.5800 | 58.36 | 2 | 53.3 | 0.2 | 42.2 | 3.8 |
| −1 5 3 | 1.5784 | 58.42 | 2 | 339.2 | 8.6 | 61.9 | 8.1 |
| 3 −1 1 | 1.5741 | 58.60 | 2 | 307.5 | 7.0 | 80.1 | 13.6 |
| 1 5 2 | 1.5739 | 58.60 | 2 | 360.8 | 9.7 | 72.9 | 11.2 |
| 2 1 4 | 1.5736 | 58.62 | 2 | 247.1 | 4.5 | 32.2 | 2.2 |
| −2 1 6 | 1.5626 | 59.07 | 2 | 264.6 | 5.1 | 65.7 | 9.0 |
| 3 1 −4 | 1.5589 | 59.23 | 2 | 295.2 | 6.3 | 43.5 | 3.9 |
| 3 2 −4 | 1.5195 | 60.92 | 2 | 150.6 | 1.5 | 38.4 | 2.9 |
| 3 −3 0 | 1.5059 | 61.53 | 2 | 37.6 | 0.1 | 36.0 | 2.5 |
| 2 5 0 | 1.4967 | 61.95 | 2 | 23.0 | 0.0 | 37.9 | 2.8 |
| 1 5 −6 | 1.4910 | 62.21 | 2 | 184.4 | 2.2 | 49.8 | 4.8 |
| −1 6 2 | 1.4682 | 63.29 | 2 | 141.1 | 1.2 | 47.5 | 4.2 |
| 0 4 5 | 1.4645 | 63.47 | 2 | 342.6 | 7.3 | 113.0 | 24.0 |
| 2 0 5 | 1.4627 | 63.56 | 2 | 200.8 | 2.5 | 65.6 | 8.1 |
| 1 −6 4 | 1.4599 | 63.69 | 2 | 57.3 | 0.2 | 43.9 | 3.6 |
| 3 2 1 | 1.4598 | 63.70 | 2 | 380.0 | 8.9 | 121.2 | 27.4 |
| −3 2 4 | 1.4589 | 63.74 | 2 | 362.3 | 8.1 | 113.5 | 24.0 |
| 3 2 −5 | 1.4459 | 64.38 | 2 | 138.6 | 1.2 | 58.1 | 6.2 |
| 0 5 4 | 1.4436 | 64.50 | 2 | 98.5 | 0.6 | 42.4 | 3.3 |
| 2 −3 5 | 1.4399 | 64.68 | 2 | 259.0 | 4.0 | 58.2 | 6.2 |
| 0 7 −1 | 1.4398 | 64.69 | 2 | 231.1 | 3.2 | 45.3 | 3.7 |
| 2 3 −7 | 1.4199 | 65.71 | 2 | 233.1 | 3.1 | 50.9 | 4.6 |
| 1 −1 7 | 1.4042 | 66.54 | 2 | 129.4 | 0.9 | 44.3 | 3.4 |
| −2 6 1 | 1.3849 | 67.59 | 2 | 202.3 | 2.2 | 59.8 | 6.1 |
| 2 −6 2 | 1.3829 | 67.70 | 2 | 273.9 | 4.1 | 46.7 | 3.7 |
| −3 4 2 | 1.3823 | 67.73 | 2 | 28.7 | 0.0 | 40.1 | 2.7 |
| 2 6 −1 | 1.3720 | 68.31 | 2 | 216.3 | 2.5 | 30.9 | 1.6 |
| 3 4 −1 | 1.3709 | 68.37 | 2 | 82.1 | 0.4 | 40.9 | 2.8 |
| 1 0 −8 | 1.3684 | 68.51 | 2 | 145.3 | 1.1 | 39.7 | 2.7 |
| 0 6 −6 | 1.3680 | 68.54 | 2 | 262.1 | 3.6 | 64.6 | 7.0 |
| 2 6 −4 | 1.3644 | 68.74 | 2 | 284.2 | 4.3 | 49.2 | 4.1 |
| 3 4 −4 | 1.3635 | 68.79 | 2 | 208.6 | 2.3 | 63.2 | 6.7 |

### Limits

As a test, six supercells were drawn from the harmonic phonons' own distribution of displacements, with zero-point motion. This is the rms force that the harmonic constants miss in them, as a share of the whole, at the first of 100, 300 and 600 K where it passes 40%. The test's supercell is smaller than the phonons', and has harmonic constants of its own. A large share need not shift an element's mean frequency much.

| T (K) | All atoms of S83 | B | O | Sn | Pb |
| --- | --- | --- | --- | --- | --- |
| 300 | 39% | 29% | 45% | 34% | 35% |
| 600 | 54% | 38% | 62% | 45% | 51% |

Texture, absorption, anomalous scattering and diffuse scattering are left out. Neutrons are strongly absorbed by natural B, and that absorption is left out. With the force constants interpolated between the supercell's own wave vectors, S83 has imaginary modes down to 0.58i THz, which are left out of any sum that meets them. At q = (−1/19, 2/19, −2/19) in the conventional cell's reciprocal axes, interpolation gives 0.58i THz, and a supercell that holds that wave vector gives 0.23 THz. So that mode is an artefact of the interpolation. False softness tends to overstate the atoms' thermal motion, and makes other values that hang on the lowest modes less sure. In S83 54% of the rms force at 600 K isn't harmonic, so its values at that temperature and above are rough. For O in S83 45% of the rms force isn't harmonic at 300 K, so that element's motion is rough from there. No separate long-range electric term is added to the phonons, so the splitting of longitudinal from transverse optical modes is missing at Γ and rough near it.

## Local structure and the atoms' vibrations of polymorph S83

The phonons here are calculated in the learned interatomic potential that was used for the structure search.

Total scattering and X-ray absorption fine structure see distances between atoms, blurred by vibration. Neighbours tend to move together, so the blur is less than their separate motions would give. For two atoms joined by the unit vector d, the mean square relative displacement is σ² = d·U₁·d + d·U₂·d − 2⟨(d·u₁)(d·u₂)⟩, where U is an atom's own mean square displacement and the last term is summed over all the phonons with their phases.

### Polymorph S83

The phonons are the learned potential's, from a supercell of 2178 atoms and a mesh of 14×6×6 wave vectors. Distances are those of its static structure, with no thermal expansion.

#### Near contacts

Each row is a set of contacts that symmetry makes equal, in the first shell of its two elements. Two elements are listed if their shortest distance is within 1.25 times the larger of their nearest-neighbour distances. A shell ends at the widest gap in their distances that begins within 1.35 times the shortest. σ² is in Å². The last column is the share of the two atoms' separate motion at 300 K that their moving together removes.

| Pair | Length (Å) | In the primitive cell | σ² at 20 K | σ² at 100 K | σ² at 200 K | σ² at 300 K | σ² at 450 K | σ² at 600 K | Correlation |
| --- | --- | --- | --- | --- | --- | --- | --- | --- | --- |
| B–O | 1.354 | 1 | 0.0021 | 0.0021 | 0.0021 | 0.0021 | 0.0022 | 0.0024 | 93% |
| B–O | 1.361 | 1 | 0.0021 | 0.0021 | 0.0022 | 0.0022 | 0.0023 | 0.0025 | 90% |
| B–O | 1.363 | 1 | 0.0021 | 0.0021 | 0.0022 | 0.0022 | 0.0023 | 0.0025 | 89% |
| B–O | 1.363 | 1 | 0.0021 | 0.0021 | 0.0022 | 0.0022 | 0.0024 | 0.0026 | 90% |
| B–O | 1.365 | 1 | 0.0021 | 0.0022 | 0.0022 | 0.0022 | 0.0024 | 0.0026 | 90% |
| B–O | 1.369 | 1 | 0.0022 | 0.0022 | 0.0022 | 0.0022 | 0.0024 | 0.0026 | 92% |
| B–O | 1.373 | 1 | 0.0022 | 0.0022 | 0.0022 | 0.0023 | 0.0024 | 0.0026 | 91% |
| B–O | 1.374 | 1 | 0.0022 | 0.0022 | 0.0022 | 0.0023 | 0.0024 | 0.0026 | 90% |
| B–O | 1.374 | 1 | 0.0022 | 0.0022 | 0.0022 | 0.0023 | 0.0024 | 0.0026 | 90% |
| B–O | 1.374 | 1 | 0.0022 | 0.0022 | 0.0023 | 0.0023 | 0.0025 | 0.0027 | 89% |
| B–O | 1.376 | 1 | 0.0022 | 0.0022 | 0.0023 | 0.0023 | 0.0025 | 0.0027 | 89% |
| B–O | 1.377 | 1 | 0.0022 | 0.0022 | 0.0023 | 0.0023 | 0.0024 | 0.0027 | 89% |
| B–O | 1.381 | 1 | 0.0023 | 0.0023 | 0.0023 | 0.0023 | 0.0025 | 0.0027 | 89% |
| B–O | 1.382 | 1 | 0.0022 | 0.0023 | 0.0023 | 0.0023 | 0.0025 | 0.0027 | 91% |
| B–O | 1.382 | 1 | 0.0022 | 0.0023 | 0.0023 | 0.0023 | 0.0025 | 0.0027 | 88% |
| B–O | 1.394 | 1 | 0.0023 | 0.0023 | 0.0023 | 0.0023 | 0.0025 | 0.0028 | 94% |
| B–O | 1.396 | 1 | 0.0023 | 0.0024 | 0.0024 | 0.0024 | 0.0026 | 0.0028 | 89% |
| B–O | 1.399 | 1 | 0.0023 | 0.0023 | 0.0023 | 0.0024 | 0.0025 | 0.0028 | 91% |
| Sn–O | 2.045 | 1 | 0.0023 | 0.0023 | 0.0027 | 0.0032 | 0.0042 | 0.0053 | 92% |
| Sn–O | 2.049 | 1 | 0.0024 | 0.0025 | 0.0027 | 0.0032 | 0.0041 | 0.0051 | 88% |
| Sn–O | 2.056 | 1 | 0.0024 | 0.0025 | 0.0028 | 0.0033 | 0.0043 | 0.0054 | 90% |
| Sn–O | 2.063 | 1 | 0.0023 | 0.0024 | 0.0027 | 0.0033 | 0.0043 | 0.0054 | 94% |
| Sn–O | 2.064 | 1 | 0.0024 | 0.0025 | 0.0029 | 0.0036 | 0.0047 | 0.0059 | 94% |
| Sn–O | 2.067 | 1 | 0.0025 | 0.0025 | 0.0028 | 0.0034 | 0.0044 | 0.0056 | 90% |
| Sn–O | 2.067 | 1 | 0.0025 | 0.0026 | 0.0029 | 0.0034 | 0.0044 | 0.0055 | 88% |
| Sn–O | 2.068 | 1 | 0.0023 | 0.0024 | 0.0028 | 0.0034 | 0.0044 | 0.0056 | 87% |
| Sn–O | 2.074 | 1 | 0.0024 | 0.0025 | 0.0028 | 0.0033 | 0.0043 | 0.0054 | 89% |
| Sn–O | 2.080 | 1 | 0.0025 | 0.0026 | 0.0030 | 0.0036 | 0.0047 | 0.0060 | 91% |
| Sn–O | 2.100 | 1 | 0.0027 | 0.0028 | 0.0034 | 0.0042 | 0.0056 | 0.0071 | 90% |
| Sn–O | 2.124 | 1 | 0.0029 | 0.0031 | 0.0037 | 0.0046 | 0.0061 | 0.0078 | 88% |
| Pb–O | 2.178 | 1 | 0.0024 | 0.0026 | 0.0031 | 0.0038 | 0.0051 | 0.0065 | 88% |
| Pb–O | 2.204 | 1 | 0.0026 | 0.0028 | 0.0033 | 0.0041 | 0.0056 | 0.0071 | 94% |
| Pb–O | 2.225 | 1 | 0.0028 | 0.0030 | 0.0038 | 0.0048 | 0.0065 | 0.0084 | 83% |
| Pb–O | 2.239 | 1 | 0.0029 | 0.0031 | 0.0038 | 0.0047 | 0.0064 | 0.0083 | 88% |
| Pb–O | 2.241 | 1 | 0.0029 | 0.0033 | 0.0042 | 0.0054 | 0.0074 | 0.0096 | 88% |
| Pb–O | 2.254 | 1 | 0.0030 | 0.0032 | 0.0040 | 0.0051 | 0.0069 | 0.0089 | 87% |
| Pb–O | 2.326 | 1 | 0.0031 | 0.0035 | 0.0047 | 0.0061 | 0.0085 | 0.0110 | 79% |
| Pb–O | 2.367 | 1 | 0.0035 | 0.0045 | 0.0066 | 0.0090 | 0.0129 | 0.0169 | 78% |
| Pb–O | 2.403 | 1 | 0.0035 | 0.0047 | 0.0070 | 0.0097 | 0.0138 | 0.0181 | 77% |
| Pb–O | 2.446 | 1 | 0.0041 | 0.0053 | 0.0079 | 0.0108 | 0.0156 | 0.0204 | 70% |
| Pb–O | 2.455 | 1 | 0.0046 | 0.0067 | 0.0105 | 0.0148 | 0.0214 | 0.0282 | 59% |
| Pb–O | 2.470 | 1 | 0.0046 | 0.0074 | 0.0121 | 0.0173 | 0.0253 | 0.0334 | 79% |
| Pb–O | 2.479 | 1 | 0.0044 | 0.0065 | 0.0103 | 0.0144 | 0.0210 | 0.0276 | 60% |
| Pb–O | 2.514 | 1 | 0.0042 | 0.0062 | 0.0098 | 0.0137 | 0.0199 | 0.0262 | 58% |
| Pb–O | 2.523 | 1 | 0.0044 | 0.0066 | 0.0106 | 0.0150 | 0.0219 | 0.0288 | 58% |
| Pb–O | 2.553 | 1 | 0.0045 | 0.0064 | 0.0102 | 0.0144 | 0.0209 | 0.0275 | 63% |
| Pb–O | 2.556 | 1 | 0.0045 | 0.0070 | 0.0115 | 0.0163 | 0.0238 | 0.0314 | 56% |
| Pb–O | 2.618 | 1 | 0.0046 | 0.0074 | 0.0123 | 0.0176 | 0.0257 | 0.0339 | 78% |
| Pb–O | 2.631 | 1 | 0.0055 | 0.0087 | 0.0144 | 0.0207 | 0.0303 | 0.0401 | 50% |
| Pb–O | 2.667 | 1 | 0.0054 | 0.0089 | 0.0150 | 0.0216 | 0.0317 | 0.0419 | 44% |
| Pb–O | 2.694 | 1 | 0.0065 | 0.0108 | 0.0186 | 0.0269 | 0.0396 | 0.0524 | 48% |
| Pb–O | 2.725 | 1 | 0.0063 | 0.0110 | 0.0191 | 0.0277 | 0.0408 | 0.0541 | 55% |
| Pb–O | 2.822 | 1 | 0.0061 | 0.0113 | 0.0199 | 0.0288 | 0.0425 | 0.0564 | 50% |
| Pb–O | 2.866 | 1 | 0.0065 | 0.0094 | 0.0155 | 0.0223 | 0.0327 | 0.0433 | 53% |

Where a shell is narrow, a measurement sees its thermal σ² and the static variance of its lengths added together. By kind, and split at any gap of over 0.2 Å, these are:

| Pair | Contacts in the primitive cell | Mean length (Å) | Static variance (Å²) | Thermal σ² at 20 K (Å²) | At 300 K | Range of lengths (Å) | Range of σ² at 300 K |
| --- | --- | --- | --- | --- | --- | --- | --- |
| B–O | 18 | 1.375 | 0.0001 | 0.0022 | 0.0023 | 1.354 to 1.399 | 0.0021 to 0.0024 |
| Sn–O | 12 | 2.071 | 0.0004 | 0.0025 | 0.0035 | 2.045 to 2.124 | 0.0032 to 0.0046 |
| Pb–O | 24 | 2.477 | 0.0377 | 0.0043 | 0.0140 | 2.178 to 2.866 | 0.0038 to 0.0288 |

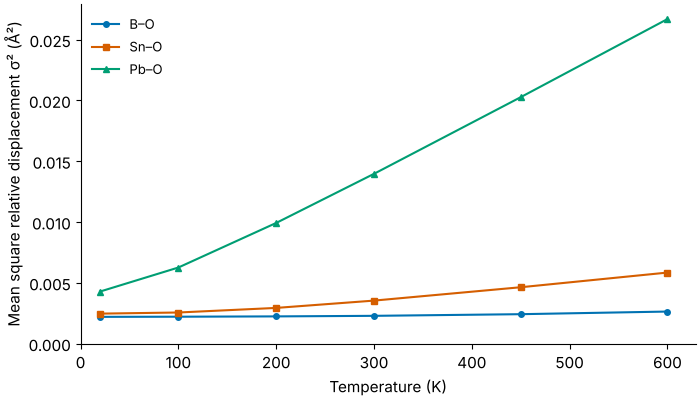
The mean σ² of each kind of near contact in S83. A stiff bond has a small value that rises slowly.

#### Pair distribution

Every pair within 13.5 Å adds a Gaussian of variance σ² at its distance. With ρᵢⱼ(r) the pairs of two elements per Å and per atom, each counted from both of its atoms, ρ the atoms per Å³ and w an element's weight, G(r) = Σ wᵢ·wⱼ·ρᵢⱼ(r)/(⟨w⟩²·r) − 4πr·ρ. Here ρ = 1/16.241. For X-rays w is taken as the atomic number, and for neutrons it is the natural element's scattering length in pymatgen's table. At 300 K, in 1/Å²:

| r (Å) | X-rays | neutrons |
| --- | --- | --- |
| 1.20 | −0.93 | −0.92 |
| 1.30 | −0.86 | 0.62 |
| 1.40 | −0.69 | 3.20 |
| 1.50 | −1.14 | −0.97 |
| 1.60 | −1.24 | −1.24 |
| 1.70 | −1.32 | −1.32 |
| 1.80 | −1.39 | −1.39 |
| 1.90 | −1.44 | −1.43 |
| 2.00 | −0.66 | −0.41 |
| 2.10 | 0.03 | 0.47 |
| 2.20 | −0.36 | −0.07 |
| 2.30 | −0.49 | 0.69 |
| 2.40 | −0.52 | 1.65 |
| 2.50 | −0.81 | −0.18 |
| 2.60 | −1.12 | −0.87 |
| 2.70 | −1.45 | −1.26 |
| 2.80 | −1.66 | −1.26 |
| 2.90 | −1.65 | −0.76 |
| 3.00 | −1.43 | 0.00 |
| 3.10 | −1.16 | 0.51 |
| 3.20 | −0.87 | 0.76 |
| 3.30 | −0.62 | 0.87 |
| 3.40 | −0.65 | 0.77 |
| 3.50 | −0.87 | 0.51 |
| 3.60 | −0.74 | 0.31 |
| 3.70 | 0.13 | 0.12 |
| 3.80 | 1.98 | −0.24 |
| 3.90 | 4.32 | −0.31 |
| 4.00 | 5.40 | −0.25 |
| 4.10 | 3.93 | −0.31 |
| 4.20 | 1.22 | −0.28 |
| 4.30 | −0.55 | 0.06 |
| 4.40 | −1.17 | 0.27 |
| 4.50 | −1.34 | 0.07 |
| 4.60 | −1.10 | −0.04 |
| 4.70 | −0.31 | 0.10 |
| 4.80 | 1.06 | 0.64 |
| 4.90 | 2.56 | 1.47 |
| 5.00 | 3.18 | 1.82 |
| 5.10 | 2.38 | 1.19 |
| 5.20 | 0.76 | 0.16 |
| 5.30 | −0.76 | −0.61 |
| 5.40 | −1.77 | −0.99 |
| 5.50 | −2.23 | −1.03 |
| 5.60 | −2.27 | −0.83 |
| 5.70 | −2.08 | −0.54 |
| 5.80 | −1.81 | −0.32 |
| 5.90 | −1.56 | −0.27 |
| 6.00 | −1.33 | −0.41 |
| 6.10 | −0.97 | −0.55 |
| 6.20 | −0.14 | −0.42 |
| 6.30 | 1.12 | −0.01 |
| 6.40 | 1.87 | 0.21 |
| 6.50 | 1.26 | −0.04 |
| 6.60 | −0.23 | −0.46 |
| 6.70 | −1.51 | −0.71 |
| 6.80 | −2.15 | −0.75 |
| 6.90 | −2.25 | −0.64 |
| 7.00 | −1.89 | −0.42 |
| 7.10 | −1.04 | −0.11 |
| 7.20 | 0.14 | 0.21 |
| 7.30 | 1.21 | 0.44 |
| 7.40 | 1.67 | 0.50 |
| 7.50 | 1.42 | 0.47 |
| 7.60 | 0.78 | 0.48 |
| 7.70 | 0.38 | 0.57 |
| 7.80 | 0.67 | 0.70 |
| 7.90 | 1.53 | 0.73 |
| 8.00 | 2.33 | 0.54 |

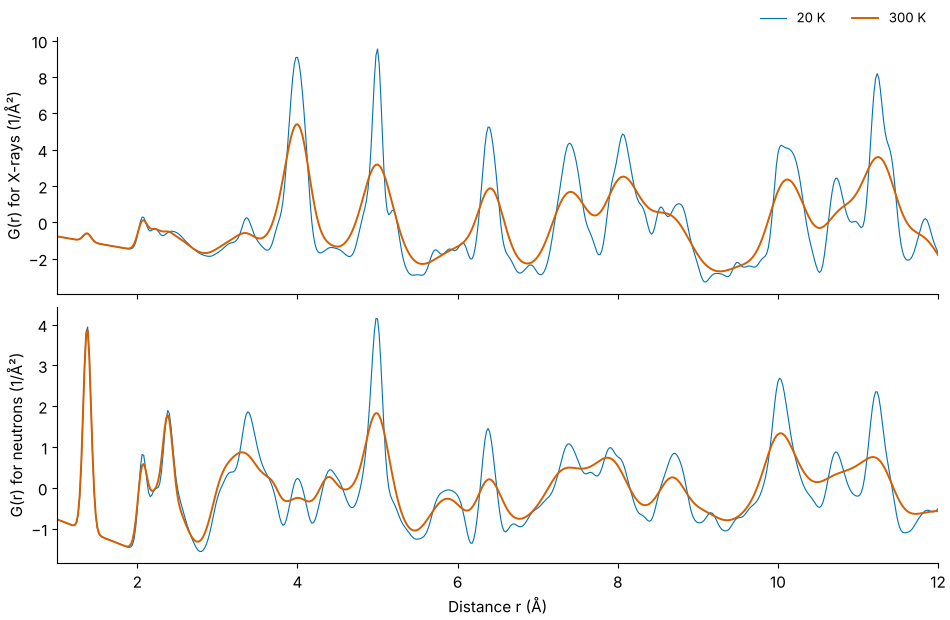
The reduced pair distribution function of S83 at 20 and 300 K, weighted for X-rays and for neutrons. The peaks' widths come from harmonic vibration alone, with no instrument's blur.

#### Kinetic energies and isotopes

An atom's kinetic energy K is half of its share of every mode's energy, and its mean force constant is its mass times its mean square angular frequency. K exceeds the classical 3kT/2 by an amount that, when hot, goes as the force constant over the mass, so among one element's sites the stiffest draws the heavy isotopes most. Modes too soft to count elsewhere are given their classical energy here. For a nominal isotope one unit heavier than the element's mean mass m, whether or not it has one, ln β = (K/kT − 3/2)/(m + 1), to first order in the mass. For the first site below at 300 K that is (89.867/25.852 − 1.5)/(10.81 + 1) = 167.33×10⁻³. Between two phases at equilibrium the difference of their 1000 ln β is the vibrational part of the fractionation, per thousand. In the heaviest elements the nucleus's size matters more.

| Element | Atoms | Nearest neighbour (Å) | K at 20 K (meV) | K at 300 K | K at 600 K | Force constant (N/m) | 1000 ln β at 300 K | At 600 K |
| --- | --- | --- | --- | --- | --- | --- | --- | --- |
| B | 1 | 1.354 | 83.978 | 89.867 | 110.142 | 632 | 167.33 | 53.37 |
| B | 1 | 1.374 | 81.674 | 87.677 | 108.428 | 594 | 160.16 | 50.56 |
| B | 1 | 1.361 | 83.678 | 89.530 | 109.846 | 625 | 166.23 | 52.88 |
| B | 1 | 1.373 | 82.648 | 88.595 | 109.098 | 608 | 163.17 | 51.66 |
| B | 1 | 1.365 | 82.964 | 88.811 | 109.262 | 611 | 163.88 | 51.92 |
| B | 1 | 1.363 | 82.421 | 88.298 | 108.848 | 602 | 162.19 | 51.25 |
| O | 1 | 1.381 | 41.986 | 57.007 | 88.177 | 289 | 41.48 | 12.08 |
| O | 1 | 1.394 | 49.924 | 64.180 | 93.011 | 431 | 57.80 | 17.58 |
| O | 1 | 1.374 | 41.911 | 57.456 | 88.522 | 300 | 42.50 | 12.48 |
| O | 1 | 1.382 | 42.374 | 57.216 | 88.293 | 292 | 41.96 | 12.22 |
| O | 1 | 1.354 | 42.396 | 58.473 | 89.350 | 327 | 44.82 | 13.42 |
| O | 1 | 1.363 | 44.093 | 58.699 | 89.319 | 323 | 45.33 | 13.38 |
| O | 1 | 1.373 | 42.790 | 57.858 | 88.747 | 306 | 43.42 | 12.73 |
| O | 1 | 1.365 | 42.144 | 58.039 | 89.010 | 316 | 43.83 | 13.03 |
| O | 1 | 1.363 | 41.326 | 57.729 | 88.864 | 312 | 43.12 | 12.87 |
| O | 1 | 1.374 | 41.447 | 57.015 | 88.263 | 293 | 41.50 | 12.18 |
| O | 1 | 1.369 | 43.620 | 57.767 | 88.684 | 305 | 43.21 | 12.66 |
| O | 1 | 1.361 | 43.758 | 58.842 | 89.461 | 328 | 45.66 | 13.55 |
| O | 1 | 1.396 | 42.459 | 57.070 | 88.132 | 286 | 41.62 | 12.03 |
| O | 1 | 2.049 | 35.029 | 50.301 | 83.696 | 159 | 26.22 | 6.99 |
| O | 1 | 1.374 | 42.344 | 57.539 | 88.556 | 300 | 42.69 | 12.52 |
| O | 1 | 1.377 | 41.295 | 56.737 | 88.056 | 286 | 40.87 | 11.95 |
| O | 1 | 1.376 | 43.540 | 58.238 | 88.949 | 311 | 44.28 | 12.96 |
| O | 1 | 1.382 | 42.545 | 57.741 | 88.652 | 303 | 43.15 | 12.63 |
| Sn | 1 | 2.045 | 12.541 | 41.009 | 78.720 | 223 | 0.72 | 0.19 |
| Sn | 1 | 2.067 | 12.506 | 40.960 | 78.693 | 217 | 0.71 | 0.18 |
| Sn | 1 | 2.056 | 12.844 | 41.128 | 78.783 | 235 | 0.76 | 0.20 |
| Sn | 1 | 2.049 | 12.936 | 41.179 | 78.811 | 240 | 0.78 | 0.20 |
| Pb | 1 | 2.204 | 8.168 | 39.747 | 78.056 | 166 | 0.18 | 0.05 |
| Pb | 1 | 2.367 | 6.903 | 39.295 | 77.820 | 88 | 0.10 | 0.02 |
| Pb | 1 | 2.326 | 7.330 | 39.390 | 77.869 | 104 | 0.11 | 0.03 |
| Pb | 1 | 2.178 | 8.279 | 39.738 | 78.051 | 164 | 0.18 | 0.05 |
| Pb | 1 | 2.403 | 7.336 | 39.367 | 77.857 | 100 | 0.11 | 0.03 |

### Limits

As a test, six supercells were drawn from the harmonic phonons' own distribution of displacements, with zero-point motion. This is the rms force that the harmonic constants miss in them, as a share of the whole, at the first of 100, 300 and 600 K where it passes 40%. The test's supercell is smaller than the phonons', and has harmonic constants of its own. A large share need not shift an element's mean frequency much.

| T (K) | All atoms of S83 | B | O | Sn | Pb |
| --- | --- | --- | --- | --- | --- |
| 300 | 39% | 29% | 45% | 34% | 35% |
| 600 | 54% | 38% | 62% | 45% | 51% |

The motion is harmonic, so the peaks are symmetric. These values have no error bar of their own. With the force constants interpolated between the supercell's own wave vectors, S83 has imaginary modes down to 0.58i THz, which are left out of any sum that meets them. At q = (−1/19, 2/19, −2/19) in the conventional cell's reciprocal axes, interpolation gives 0.58i THz, and a supercell that holds that wave vector gives 0.23 THz. So that mode is an artefact of the interpolation. False softness tends to overstate the atoms' thermal motion, and makes other values that hang on the lowest modes less sure. In S83 54% of the rms force at 600 K isn't harmonic, so its values at that temperature and above are rough. For O in S83 45% of the rms force isn't harmonic at 300 K, so that element's motion is rough from there. No separate long-range electric term is added to the phonons, so the splitting of longitudinal from transverse optical modes is missing at Γ and rough near it. Neutrons are strongly absorbed by natural B, and that absorption is left out.

## Optical properties of Sn4B6Pb5O18 in polymorph S83

It is one ordered structure, in space group P1.

#### Set-up

The cell has 33 atoms, and these vectors in Å, which fix the axes x, y and z and all fractional coordinates: a₁ = (5.0266, -0.0024, -0.0055); a₂ = (-0.0264, 10.0295, 0.0866); a₃ = (-2.4034, -2.3718, 10.6021). The ground state is that of r²SCAN+rVV10 in VASP, at 600 eV on a 4×2×2 mesh, with 262 valence electrons.

```
       N       E                     dE             d eps       ncg     rms          rms(c)
DAV:   1    -0.586199988777E+03   -0.58620E+03   -0.70091E+00  7056   0.327E+01    0.240E+00
DAV:   2    -0.586244231885E+03   -0.44243E-01   -0.76036E-01  7712   0.901E+00    0.124E+00
DAV:   3    -0.586260063361E+03   -0.15831E-01   -0.15705E-01  7728   0.529E+00    0.474E-01
DAV:   4    -0.586265316959E+03   -0.52536E-02   -0.34359E-02  7728   0.174E+00    0.387E-01
DAV:   5    -0.586266134754E+03   -0.81779E-03   -0.66934E-03  7728   0.773E-01    0.226E-01
DAV:   6    -0.586265945761E+03    0.18899E-03   -0.31364E-03  7472   0.761E-01    0.511E-02
DAV:   7    -0.586265916035E+03    0.29726E-04   -0.72694E-04  7584   0.269E-01    0.191E-02
DAV:   8    -0.586265856168E+03    0.59867E-04   -0.17173E-04  4824   0.133E-01    0.132E-02
DAV:   9    -0.586265826601E+03    0.29567E-04   -0.57586E-05  4232   0.101E-01    0.403E-03
DAV:  10    -0.586265810733E+03    0.15867E-04   -0.17562E-05  3576   0.709E-02    0.169E-03
DAV:  11    -0.586265811037E+03   -0.30360E-06   -0.66415E-06  3072   0.525E-02
   1 F= -.58626581E+03 E0= -.58626581E+03  d E =-.133975E-69
```

Its density was then held while many empty bands were found on other meshes. ε₂ is the sum of the squared dipoles of all the vertical transitions at each energy, integrated by tetrahedra, and ε₁ follows from it by the Kramers–Kronig relation. This treats electrons and holes as independent, so it has no excitons, no local fields and no transitions that need a phonon. These are the optical run's main settings.

```
ENCUT = 600
NBANDS = 290
ISMEAR = -5
SIGMA = 0.03
METAGGA = R2SCAN
LUSE_VDW = True
BPARAM = 11.95
CPARAM = 0.0093
ICHARG = 11
LOPTICS = True
OMEGAMAX = 120
NEDOS = 12001
CSHIFT = 1e-06
```

#### Convergence

On the 4×2×2 mesh VASP's real part begins with the static tensor:

```
  frequency dependent      REAL DIELECTRIC FUNCTION (independent particle, no local field effects) density-density
     E(ev)        X           Y           Z          XY          YZ          ZX
    0.000000    4.442768    4.081363    4.362149    0.043839    0.287826   -0.017422
```

On the 5×3×3 mesh VASP's real part begins with the static tensor:

```
  frequency dependent      REAL DIELECTRIC FUNCTION (independent particle, no local field effects) density-density
     E(ev)        X           Y           Z          XY          YZ          ZX
    0.000000    4.447016    4.089640    4.368401    0.043626    0.287774   -0.016775
```

| Mesh | Distinct points | Bands | Complete to (eV) | Least direct gap (eV) | ε₁(0) along x | Along y | Along z | Mean |
| --- | --- | --- | --- | --- | --- | --- | --- | --- |
| 4×2×2 | 12 | 296 | 24.38 | 2.669 | 4.443 | 4.081 | 4.362 | 4.295 |
| 5×3×3 | 23 | 304 | 25.32 | 2.735 | 4.447 | 4.090 | 4.368 | 4.302 |

A run is complete up to its top band's lowest level, measured from the valence top. VASP rounds the number of bands up to suit its processors, so two meshes can have unlike numbers. The finer mesh is the one used from here on. As a check, the static limit was also summed directly from the dipoles at the mesh's points, as ε = 1 + (8π e²/V) Σ w r²/ΔE, where r² is the squared dipole as a mean over x, y and z, with e² = 14.400 eV Å, V = 535.39 Å³ and w each point's weight with its spins. That gives 4.304, against 4.302 from VASP. Up to 22 eV, where both runs are complete, this sum is 4.172 on the coarser mesh and 4.168 on the finer. The table shows how this sum and the oscillator strengths build up with the transitions' energy.

| Up to (eV) | ε₁(0) so far | Electrons' worth of strength |
| --- | --- | --- |
| 3 | 1.039 | 0.13 |
| 4 | 1.491 | 2.37 |
| 5 | 1.941 | 5.93 |
| 6 | 2.448 | 11.85 |
| 7 | 2.806 | 17.70 |
| 8 | 3.121 | 24.56 |
| 9 | 3.355 | 31.07 |
| 10 | 3.514 | 36.64 |
| 12 | 3.715 | 45.96 |
| 14 | 3.858 | 55.36 |
| 16 | 3.965 | 64.62 |
| 18 | 4.047 | 73.79 |
| 20 | 4.114 | 83.22 |
| 22 | 4.168 | 92.34 |
| 24 | 4.204 | 99.72 |
| 26 | 4.227 | 105.41 |
| 28 | 4.243 | 109.93 |
| 30 | 4.254 | 113.28 |
| all | 4.304 | 140.37 |

A complete set of bands would give about the cell's 262 electrons, so 122 are missing, all in transitions above 25.32 eV. One electron's strength at the energy ΔE adds (4π e² ħ²/mV)/ΔE² = 2.58 eV²/ΔE² to the static permittivity. So the permittivity here is too low, by at most 122 × 2.58/25.32² = 0.49, and by less as far as those transitions lie higher.

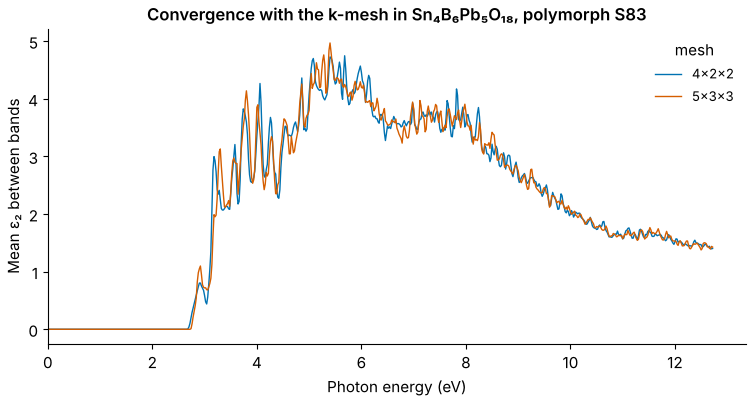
The mean ε₂ of transitions between bands on each k-mesh, as calculated, with no shift and no further smoothing.

#### The gap

The band edges were sought on the finer mesh and in a further run at the held density, at Γ and at the band edges' own points. These are VASP's levels in eV round the gap, where the edges and the least direct gap lie.

```
 k-point     2 :       0.0000    0.3333    0.5000
  band No.  band energies     occupation
    130       1.5671      2.00000
    131       2.1835      2.00000
    132       5.1803      0.00000
    133       5.4531      0.00000
 k-point     1 :       0.4000   -0.3333    0.3333
  band No.  band energies     occupation
    130       1.5339      2.00000
    131       1.6954      2.00000
    132       4.4307      0.00000
    133       5.0927      0.00000
```

So r²SCAN+rVV10 has the valence top at (0, 0.333, 0.5) and the conduction bottom at (0.4, -0.333, 0.333), and its gap is 4.4307 − 2.1835 = 2.247 eV. The least direct gap is 2.735 eV, at (0.4, -0.333, 0.333).

A semilocal functional tends to make gaps too narrow, so the levels were calculated again in the hybrid HSE06. A gap needs fewer k-points than a spectrum does. It was run at 500 eV on a 4×2×2 mesh, with the band edges' own points added at no weight where the mesh lacks them. r²SCAN was run first with the same settings and no rVV10, to give the starting orbitals and a gap to compare with.

```
 k-point    10 :       0.0000    0.5000    0.5000
  band No.  band energies     occupation
    130       1.4905      2.00000
    131       2.2395      2.00000
    132       5.2229      0.00000
    133       5.5163      0.00000
 k-point    12 :       0.5000    0.5000    0.5000
  band No.  band energies     occupation
    130       1.3967      2.00000
    131       1.6698      2.00000
    132       4.4898      0.00000
    133       5.0545      0.00000
 k-point    11 :       0.2500    0.5000    0.5000
  band No.  band energies     occupation
    130       1.5470      2.00000
    131       1.9909      2.00000
    132       4.7236      0.00000
    133       5.2096      0.00000
```

Its gap is 4.4898 − 2.2395 = 2.250 eV, and its least direct gap among these few points 2.733 eV. The hybrid then took these settings and cycles.

```
ENCUT = 500
NBANDS = 152
GGA = PE
LHFCALC = True
HFSCREEN = 0.20787
PRECFOCK = Fast
```

```
       N       E                     dE             d eps       ncg     rms          rms(c)
DAV:   1    -0.271102404748E+03   -0.27110E+03   -0.14561E+01  7256   0.418E+01    0.301E+00
DAV:   2    -0.271172770814E+03   -0.70366E-01   -0.20415E+00  8512   0.155E+01    0.247E+00
DAV:   3    -0.271060524030E+03    0.11225E+00   -0.20669E-01  7640   0.578E+00    0.162E+00
DAV:   4    -0.271019931134E+03    0.40593E-01   -0.95056E-02  7336   0.347E+00    0.107E+00
DAV:   5    -0.271005654428E+03    0.14277E-01   -0.33066E-02  6368   0.192E+00    0.707E-01
DAV:   6    -0.271000446395E+03    0.52080E-02   -0.12971E-02  5768   0.114E+00    0.480E-01
DAV:   7    -0.270998493627E+03    0.19528E-02   -0.51287E-03  4896   0.768E-01    0.332E-01
DAV:   8    -0.270997717817E+03    0.77581E-03   -0.18632E-03  3616   0.517E-01    0.235E-01
DAV:   9    -0.270997354567E+03    0.36325E-03   -0.72618E-04  2888   0.429E-01    0.171E-01
DAV:  10    -0.270997200696E+03    0.15387E-03   -0.62913E-04  2720   0.421E-01
   1 F= -.27099720E+03 E0= -.27099720E+03  d E =-.344559E-44
```

These are its levels at every point that was run.

```
 k-point     1 :       0.0000    0.0000    0.0000
  band No.  band energies     occupation
    130       1.2175      2.00000
    131       1.4843      2.00000
    132       5.3189      0.00000
    133       5.6025      0.00000
 k-point     2 :       0.2500    0.0000    0.0000
  band No.  band energies     occupation
    130       1.2337      2.00000
    131       1.4181      2.00000
    132       4.9938      0.00000
    133       5.4649      0.00000
 k-point     3 :       0.5000    0.0000    0.0000
  band No.  band energies     occupation
    130       1.0457      2.00000
    131       1.4224      2.00000
    132       4.9620      0.00000
    133       5.1440      0.00000
 k-point     4 :       0.0000    0.5000    0.0000
  band No.  band energies     occupation
    130       1.3604      2.00000
    131       1.7500      2.00000
    132       5.5544      0.00000
    133       5.6737      0.00000
 k-point     5 :       0.2500    0.5000    0.0000
  band No.  band energies     occupation
    130       1.2158      2.00000
    131       1.5068      2.00000
    132       5.0695      0.00000
    133       5.2928      0.00000
 k-point     6 :       0.5000    0.5000    0.0000
  band No.  band energies     occupation
    130       0.9499      2.00000
    131       1.3239      2.00000
    132       4.6975      0.00000
    133       5.2454      0.00000
 k-point     7 :       0.0000    0.0000    0.5000
  band No.  band energies     occupation
    130       1.4352      2.00000
    131       1.6561      2.00000
    132       5.4168      0.00000
    133       5.7122      0.00000
 k-point     8 :       0.2500    0.0000    0.5000
  band No.  band energies     occupation
    130       1.2550      2.00000
    131       1.5385      2.00000
    132       5.0153      0.00000
    133       5.4246      0.00000
 k-point     9 :       0.5000    0.0000    0.5000
  band No.  band energies     occupation
    130       1.1177      2.00000
    131       1.3339      2.00000
    132       5.0431      0.00000
    133       5.1277      0.00000
 k-point    10 :       0.0000    0.5000    0.5000
  band No.  band energies     occupation
    130       1.0809      2.00000
    131       1.8825      2.00000
    132       5.3720      0.00000
    133       5.6631      0.00000
 k-point    11 :       0.2500    0.5000    0.5000
  band No.  band energies     occupation
    130       1.1522      2.00000
    131       1.6089      2.00000
    132       4.8884      0.00000
    133       5.3637      0.00000
 k-point    12 :       0.5000    0.5000    0.5000
  band No.  band energies     occupation
    130       0.9431      2.00000
    131       1.2964      2.00000
    132       4.6651      0.00000
    133       5.2377      0.00000
 k-point    13 :       0.0000    0.3333    0.5000
  band No.  band energies     occupation
    130       1.1942      2.00000
    131       1.8411      2.00000
    132       5.3924      0.00000
    133       5.6600      0.00000
 k-point    14 :      -0.4000    0.3333    0.5000
  band No.  band energies     occupation
    130       1.0389      2.00000
    131       1.3513      2.00000
    132       4.7427      0.00000
    133       5.2466      0.00000
```

The valence top lies at (0, 0.5, 0.5) and the conduction bottom at (0.5, 0.5, 0.5), so the gap is 4.6651 − 1.8825 = 2.783 eV. Among these points the least direct gap is 3.280 eV, at (0.25, 0.5, 0.5). At the same settings the hybrid thus changes the gap by +0.532 eV. Those settings, with no rVV10, a lower cutoff and fewer points, take the gap from r²SCAN+rVV10's 2.247 to 2.250 eV, which no error bar here covers. Against the gap of the spectrum's own bands, HSE06's lies 2.7826 − 2.2472 = 0.5354 eV higher. Moving all their empty levels up by that puts their least direct gap at 2.735 + 0.535 = 3.27 eV.

For an error bar both were run again on a 3×1×1 mesh. First r²SCAN, then HSE06:

```
 k-point     3 :       0.0000    0.3333    0.5000
  band No.  band energies     occupation
    130       1.5934      2.00000
    131       2.2001      0.00000
    132       5.2492      0.00000
    133       5.5132      0.00000
 k-point     4 :      -0.4000    0.3333    0.5000
  band No.  band energies     occupation
    130       1.4924      2.00000
    131       1.7255      2.00000
    132       4.5695      0.00000
    133       5.0698      0.00000
```

```
 k-point     3 :       0.0000    0.3333    0.5000
  band No.  band energies     occupation
    130       1.2036      2.00000
    131       1.8520      2.00000
    132       5.3913      0.00000
    133       5.6618      0.00000
 k-point     4 :      -0.4000    0.3333    0.5000
  band No.  band energies     occupation
    130       1.0493      2.00000
    131       1.3591      2.00000
    132       4.7428      0.00000
    133       5.2448      0.00000
```

Filled bands are counted from the number of electrons, so the lower half of each point's levels is filled. VASP prints other occupations for some, since it smears them, and points of no weight don't set its Fermi level.

Here the gaps are 4.5695 − 2.2001 = 2.369 eV and 4.7428 − 1.8520 = 2.891 eV, so the hybrid's change is +0.521 eV. HSE06's gaps on the two meshes differ by |2.7826 − 2.8908| = 0.1082 eV.

Heavy atoms' orbitals make up part of the band edges, so r²SCAN was also run with spinors and spin–orbit coupling, self-consistently on a 3×2×1 mesh with the band edges' own points added. These are the edges without the coupling, and then with it, where each level holds one electron.

```
 k-point     5 :       0.0000    0.3333    0.5000
  band No.  band energies     occupation
    130       1.5900      2.00000
    131       2.1984      2.00000
    132       5.2472      0.00000
    133       5.5125      0.00000
 k-point     6 :      -0.4000    0.3333    0.5000
  band No.  band energies     occupation
    130       1.4888      2.00000
    131       1.7225      2.00000
    132       4.5689      0.00000
    133       5.0692      0.00000
```

```
 k-point     7 :       0.0000    0.3333    0.5000
  band No.  band energies     occupation
    259       1.5706      1.00000
    260       1.5783      1.00000
    261       2.1755      1.00000
    262       2.1809      1.00000
    263       5.0432      0.00000
    264       5.0693      0.00000
    265       5.2981      0.00000
    266       5.3264      0.00000
 k-point     8 :      -0.4000    0.3333    0.5000
  band No.  band energies     occupation
    259       1.4592      1.00000
    260       1.4752      1.00000
    261       1.7045      1.00000
    262       1.7085      1.00000
    263       4.4568      0.00000
    264       4.4785      0.00000
    265       4.9394      0.00000
    266       5.0139      0.00000
```

The gap goes from 4.5689 − 2.1984 = 2.371 eV to 4.4568 − 2.1809 = 2.276 eV, a change of -0.095 eV. Added to HSE06's gap, that gives 2.69 eV. The spectrum below leaves the coupling out.

#### Which transitions are allowed

A transition's oscillator strength along an axis is f = ΔE |r|² / (ħ²/2m), with r the dipole between its two states, read from VASP's file WAVEDER. It is added up over degenerate levels, for one spin. ħ²/2m is 3.810 eV Å². Here and below, physical constants are CODATA's. V1 is the highest filled band and C1 the lowest empty one. Here a transition counts as allowed if f reaches 0.05 along some axis, as forbidden if it stays under 0.001, and as weak in between. These are the lowest at the points of the further run, among those from at most the 11 highest filled bands to at most the 7 lowest empty ones, with r²SCAN+rVV10's own energies.

At (0.4, -0.333, 0.333):

| ΔE (eV) | From | To | r² along x, y, z (Å²) | f along x | f along y | f along z | Kind |
| --- | --- | --- | --- | --- | --- | --- | --- |
| 2.735 | V1 (O p 50%, Sn p 20% and Sn s 19%) | C1 (Pb p 29%, Sn p 24%, O p 22% and O s 10%) | 0.0960, 0.0770, 0.1219 | 0.0689 | 0.0553 | 0.0875 | allowed |
| 2.897 | V2 (O p 60%, Pb s 13% and Sn p 11%) | C1 (Pb p 29%, Sn p 24%, O p 22% and O s 10%) | 0.1847, 0.0682, 0.0762 | 0.1405 | 0.0518 | 0.0579 | allowed |
| 3.204 | V3 (O p 61%, Sn p 13% and Sn s 11%) | C1 (Pb p 29%, Sn p 24%, O p 22% and O s 10%) | 0.2095, 0.0129, 0.0387 | 0.1762 | 0.0109 | 0.0326 | allowed |
| 3.299 | V4 (O p 63% and Pb s 17%) | C1 (Pb p 29%, Sn p 24%, O p 22% and O s 10%) | 0.0309, 0.0260, 0.0801 | 0.0267 | 0.0225 | 0.0694 | allowed |
| 3.397 | V1 (O p 50%, Sn p 20% and Sn s 19%) | C2 (O p 29%, Sn p 25% and Pb p 19%) | 0.1079, 0.1628, 0.4865 | 0.0962 | 0.1452 | 0.4338 | allowed |
| 3.506 | V5 (O p 66% and Pb s 20%) | C1 (Pb p 29%, Sn p 24%, O p 22% and O s 10%) | 0.0156, 0.0074, 0.0244 | 0.0144 | 0.0068 | 0.0224 | weak |
| 3.545 | V6 (O p 67% and Pb s 20%) | C1 (Pb p 29%, Sn p 24%, O p 22% and O s 10%) | 0.1398, 0.0394, 0.0579 | 0.1301 | 0.0366 | 0.0539 | allowed |
| 3.559 | V2 (O p 60%, Pb s 13% and Sn p 11%) | C2 (O p 29%, Sn p 25% and Pb p 19%) | 0.0174, 0.0124, 0.0034 | 0.0162 | 0.0116 | 0.0031 | weak |
| 3.632 | V1 (O p 50%, Sn p 20% and Sn s 19%) | C3 (O p 28%, Pb p 28% and Sn p 17%) | 0.1081, 0.0121, 0.0389 | 0.1030 | 0.0115 | 0.0371 | allowed |
| 3.708 | V7 (O p 69%) | C1 (Pb p 29%, Sn p 24%, O p 22% and O s 10%) | 0.1294, 0.0330, 0.0891 | 0.1260 | 0.0321 | 0.0867 | allowed |
| 3.793 | V2 (O p 60%, Pb s 13% and Sn p 11%) | C3 (O p 28%, Pb p 28% and Sn p 17%) | 0.0574, 0.0748, 0.0413 | 0.0572 | 0.0745 | 0.0411 | allowed |
| 3.829 | V1 (O p 50%, Sn p 20% and Sn s 19%) | C4 (O p 25%, Sn p 25% and Pb p 22%) | 0.0404, 0.1619, 0.6463 | 0.0406 | 0.1627 | 0.6495 | allowed |

At (0, 0.333, 0.5):

| ΔE (eV) | From | To | r² along x, y, z (Å²) | f along x | f along y | f along z | Kind |
| --- | --- | --- | --- | --- | --- | --- | --- |
| 2.997 | V1 (O p 49%, Sn s 18%, Sn p 13% and Pb s 13%) | C1 (O p 27%, Pb p 25% and Sn p 21%) | 0.0137, 0.0804, 0.0903 | 0.0107 | 0.0633 | 0.0711 | allowed |
| 3.270 | V1 (O p 49%, Sn s 18%, Sn p 13% and Pb s 13%) | C2 (Pb p 34%, O p 24% and Sn p 20%) | 0.3182, 0.0101, 0.0176 | 0.2731 | 0.0086 | 0.0151 | allowed |
| 3.517 | V1 (O p 49%, Sn s 18%, Sn p 13% and Pb s 13%) | C3 (Pb p 31%, O p 20% and Sn p 19%) | 0.0234, 0.0335, 0.0040 | 0.0216 | 0.0309 | 0.0037 | weak |
| 3.613 | V2 (O p 50%, Sn s 16%, Sn p 15% and Pb s 10%) | C1 (O p 27%, Pb p 25% and Sn p 21%) | 0.0675, 0.1502, 0.6454 | 0.0640 | 0.1424 | 0.6121 | allowed |
| 3.757 | V1 (O p 49%, Sn s 18%, Sn p 13% and Pb s 13%) | C4 (Sn p 39%, O p 20% and Pb p 18%) | 0.4592, 0.0020, 0.0115 | 0.4528 | 0.0020 | 0.0113 | allowed |
| 3.844 | V1 (O p 49%, Sn s 18%, Sn p 13% and Pb s 13%) | C5 (Sn p 24%, Pb p 23% and O p 21%) | 0.1556, 0.0197, 0.0116 | 0.1570 | 0.0198 | 0.0117 | allowed |
| 3.849 | V3 (O p 60%, Pb s 14% and Sn p 10%) | C1 (O p 27%, Pb p 25% and Sn p 21%) | 0.0003, 0.2000, 0.1212 | 0.0003 | 0.2020 | 0.1224 | allowed |
| 3.886 | V2 (O p 50%, Sn s 16%, Sn p 15% and Pb s 10%) | C2 (Pb p 34%, O p 24% and Sn p 20%) | 0.3971, 0.0532, 0.0892 | 0.4050 | 0.0543 | 0.0910 | allowed |
| 3.939 | V4 (O p 59% and Pb s 16%) | C1 (O p 27%, Pb p 25% and Sn p 21%) | 0.1038, 0.0585, 0.1956 | 0.1073 | 0.0604 | 0.2022 | allowed |
| 4.115 | V1 (O p 49%, Sn s 18%, Sn p 13% and Pb s 13%) | C6 (Pb p 40%, Sn p 27% and O p 13%) | 0.0661, 0.0824, 0.5719 | 0.0714 | 0.0890 | 0.6177 | allowed |
| 4.121 | V3 (O p 60%, Pb s 14% and Sn p 10%) | C2 (Pb p 34%, O p 24% and Sn p 20%) | 0.1558, 0.0367, 0.1816 | 0.1686 | 0.0397 | 0.1964 | allowed |
| 4.133 | V2 (O p 50%, Sn s 16%, Sn p 15% and Pb s 10%) | C3 (Pb p 31%, O p 20% and Sn p 19%) | 0.0784, 0.0558, 0.2496 | 0.0851 | 0.0605 | 0.2707 | allowed |

At (-0.4, 0.333, 0.5):

| ΔE (eV) | From | To | r² along x, y, z (Å²) | f along x | f along y | f along z | Kind |
| --- | --- | --- | --- | --- | --- | --- | --- |
| 2.778 | V1 (O p 50%, Sn s 19% and Sn p 19%) | C1 (Pb p 29%, Sn p 24%, O p 22% and O s 10%) | 0.0823, 0.0487, 0.0882 | 0.0600 | 0.0355 | 0.0643 | allowed |
| 3.015 | V2 (O p 60% and Pb s 14%) | C1 (Pb p 29%, Sn p 24%, O p 22% and O s 10%) | 0.1862, 0.0489, 0.0454 | 0.1473 | 0.0387 | 0.0359 | allowed |
| 3.254 | V3 (O p 60%, Sn p 17% and Sn s 14%) | C1 (Pb p 29%, Sn p 24%, O p 22% and O s 10%) | 0.1931, 0.0248, 0.0679 | 0.1650 | 0.0212 | 0.0580 | allowed |
| 3.280 | V1 (O p 50%, Sn s 19% and Sn p 19%) | C2 (O p 27%, Sn p 24% and Pb p 22%) | 0.0833, 0.1021, 0.2612 | 0.0717 | 0.0880 | 0.2249 | allowed |
| 3.336 | V4 (O p 63% and Pb s 19%) | C1 (Pb p 29%, Sn p 24%, O p 22% and O s 10%) | 0.0048, 0.0168, 0.1400 | 0.0042 | 0.0147 | 0.1225 | allowed |
| 3.517 | V2 (O p 60% and Pb s 14%) | C2 (O p 27%, Sn p 24% and Pb p 22%) | 0.0012, 0.0114, 0.0370 | 0.0011 | 0.0105 | 0.0342 | weak |
| 3.527 | V5 (O p 65% and Pb s 20%) | C1 (Pb p 29%, Sn p 24%, O p 22% and O s 10%) | 0.0243, 0.0037, 0.0346 | 0.0225 | 0.0034 | 0.0321 | weak |
| 3.564 | V6 (O p 66% and Pb s 19%) | C1 (Pb p 29%, Sn p 24%, O p 22% and O s 10%) | 0.2022, 0.0696, 0.0368 | 0.1892 | 0.0651 | 0.0344 | allowed |
| 3.630 | V1 (O p 50%, Sn s 19% and Sn p 19%) | C3 (O p 27%, Pb p 24% and Sn p 20%) | 0.0703, 0.0231, 0.1509 | 0.0670 | 0.0220 | 0.1438 | allowed |
| 3.743 | V7 (O p 73%) | C1 (Pb p 29%, Sn p 24%, O p 22% and O s 10%) | 0.0998, 0.0119, 0.0460 | 0.0980 | 0.0117 | 0.0452 | allowed |
| 3.757 | V3 (O p 60%, Sn p 17% and Sn s 14%) | C2 (O p 27%, Sn p 24% and Pb p 22%) | 0.4129, 0.0067, 0.0550 | 0.4071 | 0.0066 | 0.0543 | allowed |
| 3.834 | V1 (O p 50%, Sn s 19% and Sn p 19%) | C4 (O p 27%, Sn p 24% and Pb p 22%) | 0.0102, 0.2415, 0.7632 | 0.0103 | 0.2430 | 0.7680 | allowed |

At Γ:

| ΔE (eV) | From | To | r² along x, y, z (Å²) | f along x | f along y | f along z | Kind |
| --- | --- | --- | --- | --- | --- | --- | --- |
| 3.281 | V1 (O p 45%, Sn s 23% and Sn p 14%) | C1 (Pb p 29%, O p 22% and Sn p 22%) | 0.0307, 0.0523, 0.0298 | 0.0264 | 0.0450 | 0.0256 | weak |
| 3.501 | V2 (O p 53%, Sn s 14%, Sn p 14% and Pb s 12%) | C1 (Pb p 29%, O p 22% and Sn p 22%) | 0.0805, 0.0364, 0.2888 | 0.0740 | 0.0334 | 0.2653 | allowed |
| 3.570 | V1 (O p 45%, Sn s 23% and Sn p 14%) | C2 (Pb p 34%, O p 22% and Sn p 20%) | 0.3776, 0.0129, 0.0026 | 0.3538 | 0.0121 | 0.0024 | allowed |
| 3.710 | V3 (O p 52%, Sn p 16%, Sn s 14% and Pb s 10%) | C1 (Pb p 29%, O p 22% and Sn p 22%) | 0.0130, 0.4615, 0.4388 | 0.0127 | 0.4493 | 0.4273 | allowed |
| 3.789 | V2 (O p 53%, Sn s 14%, Sn p 14% and Pb s 12%) | C2 (Pb p 34%, O p 22% and Sn p 20%) | 0.2735, 0.0361, 0.0047 | 0.2720 | 0.0359 | 0.0046 | allowed |
| 3.981 | V4 (O p 62% and Pb s 23%) | C1 (Pb p 29%, O p 22% and Sn p 22%) | 0.0029, 0.0001, 0.0074 | 0.0030 | 0.0001 | 0.0077 | weak |
| 3.998 | V3 (O p 52%, Sn p 16%, Sn s 14% and Pb s 10%) | C2 (Pb p 34%, O p 22% and Sn p 20%) | 0.0008, 0.0167, 0.3264 | 0.0008 | 0.0176 | 0.3425 | allowed |
| 4.081 | V1 (O p 45%, Sn s 23% and Sn p 14%) | C3 (Sn p 27%, O p 25% and Pb p 19%) | 0.2547, 0.0022, 0.0101 | 0.2728 | 0.0023 | 0.0108 | allowed |
| 4.117 | V1 (O p 45%, Sn s 23% and Sn p 14%) | C4 (Sn p 29%, O p 24% and Pb p 22%) | 0.1346, 0.0000, 0.0058 | 0.1454 | 0.0000 | 0.0062 | allowed |
| 4.236 | V1 (O p 45%, Sn s 23% and Sn p 14%) | C5 (Pb p 36%, O p 21% and Sn p 21%) | 0.0197, 0.0012, 0.0010 | 0.0219 | 0.0013 | 0.0011 | weak |
| 4.269 | V4 (O p 62% and Pb s 23%) | C2 (Pb p 34%, O p 22% and Sn p 20%) | 0.0097, 0.0041, 0.0141 | 0.0109 | 0.0046 | 0.0158 | weak |
| 4.300 | V2 (O p 53%, Sn s 14%, Sn p 14% and Pb s 12%) | C3 (Sn p 27%, O p 25% and Pb p 19%) | 0.0021, 0.0002, 0.1029 | 0.0024 | 0.0002 | 0.1162 | allowed |

The lowest transition, at (0.4, -0.333, 0.333), goes from O p 50%, Sn p 20% and Sn s 19% to Pb p 29%, Sn p 24%, O p 22% and O s 10%. It is allowed, with f = 0.088 along z.

#### The spectrum

These are rows of VASP's imaginary part, every 0.1 eV and then every 0.5, on the 5×3×3 mesh, from just under the gap, before any shift.

```
  frequency dependent IMAGINARY DIELECTRIC FUNCTION (independent particle, no local field effects) density-density
     E(ev)      X         Y         Z        XY        YZ        ZX
    2.500000    0.000000    0.000000    0.000000    0.000000    0.000000    0.000000
    2.600000    0.000000    0.000000    0.000000    0.000000    0.000000    0.000000
    2.700000    0.000000    0.000000    0.000000    0.000000    0.000000    0.000000
    2.800000    0.339259    0.226432    0.351983    0.111184    0.256600    0.119443
    2.900000    1.005678    0.835082    1.318818    0.169087    0.966344    0.285872
    3.000000    0.658947    0.673774    0.814143    0.026670    0.678538    0.006296
    3.100000    0.973383    0.611509    0.795306    0.132751    0.619397    0.066658
    3.200000    2.953795    1.034075    1.813561    0.362697    1.224521    0.207303
    3.300000    5.148471    1.375076    2.981774   -0.142274    1.782422   -0.357199
    3.400000    3.613850    0.992394    1.725641    0.234537    0.929290    0.264957
    3.500000    2.752368    1.668865    2.722618    0.227924    1.684284    0.171679
    3.600000    2.549734    2.109047    3.949671    0.015172    2.357994   -0.337587
    3.700000    4.343817    1.721960    3.284583    0.228477    1.733115   -0.339785
    3.800000    4.887772    2.360362    5.015460    0.361472    2.517906   -0.304138
    3.900000    3.184061    1.305276    3.373853    0.184954    1.404055   -0.256371
    4.000000    5.286622    1.999817    4.384407    0.244579    1.744894   -0.111233
    4.100000    3.637348    1.434040    3.389582    0.079745    0.951151   -0.357922
    4.200000    2.841730    1.577833    3.520242    0.066763    0.786315   -0.286097
    4.300000    3.724319    2.214604    3.976554   -0.167307    0.585025   -0.487426
    4.400000    2.618894    2.014305    3.152597    0.305766    0.065298    0.210442
    4.500000    3.198126    3.131867    4.182702    0.481950   -0.024856    0.063687
    4.600000    3.165738    3.078301    3.535161    0.428434   -0.197516    0.063774
    4.700000    3.001329    3.039389    3.133137    0.405826   -0.213436   -0.057404
    4.800000    3.308104    4.050537    3.479677    0.415103   -0.745166    0.028185
    4.900000    3.028409    4.405920    3.189637    0.143953   -0.636617   -0.010575
    5.000000    2.741766    5.142169    3.361561    0.223938   -1.007026   -0.092366
    5.100000    2.888955    5.890327    4.003667    0.313921   -1.343281   -0.187802
    5.200000    3.072483    5.231411    4.159231    0.088129   -1.285016   -0.061456
    5.300000    3.714437    5.046207    5.212330   -0.017266   -1.362633   -0.182095
    5.400000    3.851706    5.757125    5.281066    0.028726   -1.112342   -0.120046
    5.500000    4.013528    4.653148    4.259235   -0.469660   -0.508132    0.012390
    5.600000    3.961106    4.957415    4.065914   -0.296927   -0.658593    0.168712
    5.700000    3.898707    4.840906    3.887698   -0.355364   -0.299460   -0.083610
    5.800000    3.978971    4.430773    4.051405   -0.256743   -0.064038   -0.027946
    5.900000    3.928363    4.340556    4.554570   -0.184222    0.159087   -0.129665
    6.000000    4.212981    4.070450    4.300783   -0.173431    0.262392    0.022055
    6.100000    3.984618    3.958141    3.936418   -0.124578    0.213768   -0.233346
    6.200000    4.115838    3.986448    3.778250   -0.002838    0.351714   -0.068112
    6.300000    4.444930    3.932474    3.679559    0.052987    0.261889    0.038682
    6.400000    3.939695    3.554959    3.597935    0.011131    0.055784   -0.212538
    6.500000    3.593640    3.625040    3.408302    0.116800    0.172255   -0.156615
    6.600000    3.661169    3.751459    3.386100    0.317257    0.139115   -0.005296
    6.700000    3.704765    3.338676    3.328311    0.045489    0.135998   -0.154381
    6.800000    3.840065    3.204916    3.495839   -0.055635   -0.039751   -0.073559
    6.900000    3.377053    3.488215    3.100140   -0.098144   -0.305190    0.063723
    7.000000    4.144675    3.951113    3.594083    0.149330   -0.051050   -0.118442
    7.100000    3.691509    3.541262    3.540546   -0.074882   -0.308964   -0.017879
    7.200000    4.019870    3.667622    3.332198    0.007835   -0.309914   -0.076357
    7.300000    3.835109    3.917244    3.386126   -0.074417   -0.412181   -0.040314
    7.400000    3.669125    4.167720    3.524534   -0.147753   -0.317111    0.263782
    7.500000    3.793640    4.014447    3.483676   -0.281979   -0.217674    0.073128
    7.600000    3.754721    3.647163    3.288663   -0.025252   -0.131711    0.335802
    7.700000    3.604649    3.951127    3.612896    0.083874    0.068380    0.127460
    7.800000    3.715711    3.830368    3.447020    0.010819   -0.086548    0.076666
    7.900000    3.632186    3.478478    3.337010   -0.082952   -0.037107    0.081918
    8.000000    3.888068    3.685020    3.760230   -0.051021    0.035165    0.163585
    8.100000    3.928827    3.337098    3.532010    0.076334   -0.040901    0.030699
    8.200000    3.488960    3.058706    3.346371   -0.034743    0.236781    0.220437
    8.300000    3.361911    2.940093    3.051422   -0.309210    0.029852    0.172085
    8.400000    3.560343    2.976097    3.097852   -0.042113    0.190056    0.092889
    8.500000    3.651990    3.213944    3.445104   -0.105681    0.365408    0.088189
    8.600000    3.102983    2.704284    2.938617   -0.045583    0.305299    0.123502
    8.700000    3.199962    2.756722    3.095313   -0.074711    0.288412    0.101213
    8.800000    3.117684    2.544553    2.920816   -0.076453    0.478337    0.030943
    8.900000    2.887489    2.325786    2.858493   -0.066728    0.405530   -0.000775
    9.000000    2.941537    2.491044    2.879332    0.016950    0.428791    0.110142
    9.100000    2.845446    2.305590    2.740435   -0.076175    0.348807    0.062133
    9.200000    2.530821    2.262094    2.485006   -0.139198    0.262688   -0.038081
    9.300000    2.614569    2.378522    2.573829   -0.157211    0.250628    0.051345
    9.400000    2.463865    2.354062    2.354058   -0.124734    0.228487    0.101253
    9.500000    2.478073    2.414507    2.476553   -0.146891    0.146480    0.037258
    9.600000    2.092283    2.055014    2.158916   -0.119931    0.186765    0.038642
    9.700000    2.433272    2.172403    2.347738   -0.061905    0.102031    0.041674
    9.800000    2.322257    1.992089    2.210858   -0.169503    0.034838   -0.024845
    9.900000    2.168579    1.884255    2.155484   -0.115562    0.027900    0.075525
   10.000000    2.203622    1.821765    2.121509   -0.028927    0.034644    0.073245
   10.100000    2.183247    1.744696    2.010141    0.019244    0.060180    0.048957
   10.200000    2.199297    1.790535    1.977922   -0.040060    0.059551    0.122479
   10.300000    2.145702    1.632168    1.759233   -0.018566    0.094981    0.088993
   10.400000    2.113876    1.673274    1.902527   -0.055754    0.013706    0.107343
   10.500000    1.952582    1.673997    1.741961   -0.027956    0.014654    0.018393
   10.600000    1.865067    1.639723    1.686637    0.016966    0.015179    0.020764
   10.700000    1.930446    1.650672    1.646497   -0.107332    0.041497    0.030238
   10.800000    1.723404    1.539937    1.582708   -0.077915   -0.055680   -0.023939
   10.900000    1.677181    1.628359    1.536858   -0.070105    0.014540   -0.055939
   11.000000    1.595503    1.598850    1.505252   -0.053670   -0.020591   -0.004694
   11.100000    1.698800    1.809160    1.738924   -0.006684   -0.039056    0.002813
   11.200000    1.686926    1.712844    1.605953   -0.044098   -0.038732   -0.031124
   11.300000    1.487288    1.651855    1.549071    0.016619    0.005706   -0.039413
   11.400000    1.528699    1.751192    1.651985   -0.030871   -0.029919   -0.096828
   11.500000    1.649688    1.786069    1.688463    0.051351   -0.134245   -0.028860
   11.600000    1.559894    1.769813    1.686504    0.042132   -0.110446   -0.028008
   11.700000    1.556594    1.817235    1.687494    0.034121   -0.103585   -0.026896
   11.800000    1.429950    1.638365    1.586612    0.020501   -0.118669   -0.002265
   11.900000    1.523868    1.722965    1.598893   -0.011458   -0.082978   -0.023041
   12.000000    1.464774    1.697922    1.452663   -0.004779   -0.134358    0.025736
   12.100000    1.439772    1.693130    1.505869    0.015817   -0.066451   -0.012733
   12.200000    1.415132    1.588134    1.498784    0.008582   -0.174244   -0.038180
   12.300000    1.291901    1.554419    1.337654   -0.011999   -0.101588   -0.000161
   12.400000    1.365063    1.627812    1.457278   -0.065590   -0.091998   -0.026852
   12.500000    1.290869    1.512967    1.293927    0.025231   -0.011742   -0.021632
   12.600000    1.382248    1.655856    1.457226    0.018496   -0.093250   -0.041197
   12.700000    1.371198    1.580935    1.427888   -0.024383   -0.120977   -0.041397
   13.000000    1.468756    1.559259    1.383060   -0.025883   -0.079026   -0.021702
   13.500000    1.314242    1.520835    1.346566    0.028916   -0.111704   -0.048746
   14.000000    1.378620    1.511200    1.450997   -0.016676   -0.216092    0.034191
   14.500000    1.237102    1.334929    1.342949    0.069554   -0.023152    0.043495
   15.000000    1.228859    1.250277    1.305183    0.014192   -0.010295    0.017746
   15.500000    1.210101    1.221235    1.232593    0.058045    0.004513   -0.029047
   16.000000    1.095958    1.034171    1.125468   -0.009250    0.075631    0.003094
   16.500000    1.153391    0.939858    1.056902    0.015734    0.149220   -0.001176
   17.000000    1.214808    0.890461    1.019525   -0.003044    0.217393   -0.022393
   17.500000    1.320763    0.963856    1.073456   -0.004741    0.323521    0.021353
   18.000000    1.314404    0.919916    1.075686    0.009448    0.303791    0.014545
   18.500000    1.275584    0.873628    1.058426   -0.000516    0.305691    0.045142
   19.000000    1.174410    0.791712    0.925730   -0.039467    0.251452   -0.014304
   19.500000    1.111782    0.814263    0.962005    0.007968    0.258607    0.015292
   20.000000    1.027387    0.819980    0.897771   -0.058150    0.173488   -0.003703
   20.500000    0.967587    0.778043    0.860955    0.004230    0.165314    0.009886
   21.000000    0.937952    0.776112    0.919247   -0.016853    0.167255    0.023268
   21.500000    1.017550    0.818370    0.945730   -0.002177    0.093866    0.031275
   22.000000    0.876124    0.818800    0.792001    0.006720    0.057061    0.009081
   22.500000    0.731983    0.675192    0.711132    0.019725   -0.012674    0.016020
   23.000000    0.637985    0.581578    0.634220   -0.000864    0.036684    0.016082
   23.500000    0.654764    0.572874    0.629977    0.018633    0.009645    0.010707
   24.000000    0.573898    0.544165    0.539168    0.001719   -0.001505    0.005197
```

Every transition under 30 eV was moved up by the 0.535 eV that brings the gap to HSE06's, with its dipole kept, and ε₁ was found again. That takes the mean static permittivity from 4.30 to 4.05, with principal values from 3.70 to 4.26.

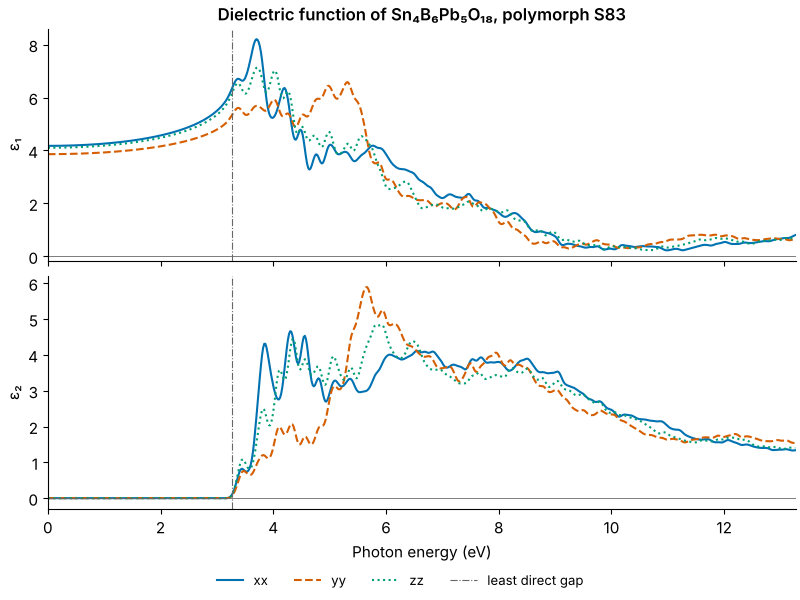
The real (top) and imaginary (bottom) diagonal parts of the dielectric tensor from independent transitions in r²SCAN+rVV10, moved up by 0.54 eV to HSE06's gap, smoothed by 0.05 eV.

The table gives the tensor that results, in the axes above, each value as a mean over 0.02 eV. The complex index is n + ik = √ε, the absorption coefficient is α = 4πk/λ, and the reflectance face on is |(√ε − 1)/(√ε + 1)|². In the table n, k and α are those of the mean of the tensor's diagonal, and R is the mean over its three principal polarisations.

| Energy (eV) | ε₁ xx | ε₁ yy | ε₁ zz | ε₁ xy | ε₁ xz | ε₁ yz | ε₂ xx | ε₂ yy | ε₂ zz | ε₂ xy | ε₂ xz | ε₂ yz | n | k | α (1/µm) | R (%) |
| --- | --- | --- | --- | --- | --- | --- | --- | --- | --- | --- | --- | --- | --- | --- | --- | --- |
| 0.0 | 4.17 | 3.86 | 4.10 | 0.04 | -0.01 | 0.25 | 0.00 | 0.00 | 0.00 | 0.00 | 0.00 | 0.00 | 2.012 | 0.000 | 0.00 | 11.3 |
| 0.5 | 4.20 | 3.88 | 4.12 | 0.04 | -0.01 | 0.25 | 0.00 | 0.00 | 0.00 | 0.00 | 0.00 | 0.00 | 2.016 | 0.000 | 0.00 | 11.3 |
| 1.0 | 4.26 | 3.93 | 4.18 | 0.04 | -0.02 | 0.27 | 0.00 | 0.00 | 0.00 | 0.00 | 0.00 | 0.00 | 2.031 | 0.000 | 0.00 | 11.5 |
| 1.5 | 4.38 | 4.02 | 4.30 | 0.04 | -0.02 | 0.29 | 0.00 | 0.00 | 0.00 | 0.00 | 0.00 | 0.00 | 2.057 | 0.000 | 0.00 | 11.9 |
| 2.0 | 4.57 | 4.16 | 4.48 | 0.05 | -0.02 | 0.34 | 0.00 | 0.00 | 0.00 | 0.00 | 0.00 | 0.00 | 2.098 | 0.000 | 0.00 | 12.5 |
| 2.3 | 4.74 | 4.28 | 4.64 | 0.06 | -0.02 | 0.38 | 0.00 | 0.00 | 0.00 | 0.00 | 0.00 | 0.00 | 2.133 | 0.000 | 0.00 | 13.1 |
| 2.4 | 4.81 | 4.33 | 4.70 | 0.06 | -0.02 | 0.40 | 0.00 | 0.00 | 0.00 | 0.00 | 0.00 | 0.00 | 2.148 | 0.000 | 0.00 | 13.3 |
| 2.5 | 4.88 | 4.38 | 4.78 | 0.07 | -0.02 | 0.42 | 0.00 | 0.00 | 0.00 | 0.00 | 0.00 | 0.00 | 2.164 | 0.000 | 0.00 | 13.5 |
| 2.6 | 4.97 | 4.44 | 4.86 | 0.07 | -0.02 | 0.45 | 0.00 | 0.00 | 0.00 | 0.00 | 0.00 | 0.00 | 2.182 | 0.000 | 0.00 | 13.8 |
| 2.7 | 5.07 | 4.51 | 4.95 | 0.08 | -0.02 | 0.48 | 0.00 | 0.00 | 0.00 | 0.00 | 0.00 | 0.00 | 2.202 | 0.000 | 0.00 | 14.0 |
| 2.8 | 5.19 | 4.59 | 5.06 | 0.08 | -0.01 | 0.52 | 0.00 | 0.00 | 0.00 | 0.00 | 0.00 | 0.00 | 2.224 | 0.000 | 0.00 | 14.4 |
| 2.9 | 5.33 | 4.68 | 5.19 | 0.09 | -0.01 | 0.57 | 0.00 | 0.00 | 0.00 | 0.00 | 0.00 | 0.00 | 2.251 | 0.000 | 0.00 | 14.7 |
| 3.0 | 5.49 | 4.79 | 5.34 | 0.10 | -0.01 | 0.63 | 0.00 | 0.00 | 0.00 | 0.00 | 0.00 | 0.00 | 2.282 | 0.000 | 0.00 | 15.2 |
| 3.1 | 5.70 | 4.92 | 5.54 | 0.12 | 0.00 | 0.72 | 0.00 | 0.00 | 0.00 | 0.00 | 0.00 | 0.00 | 2.321 | 0.000 | 0.00 | 15.7 |
| 3.2 | 6.00 | 5.11 | 5.82 | 0.15 | 0.02 | 0.86 | 0.00 | 0.00 | 0.00 | 0.00 | 0.00 | 0.00 | 2.375 | 0.000 | 0.00 | 16.5 |
| 3.3 | 6.56 | 5.48 | 6.38 | 0.23 | 0.11 | 1.21 | 0.15 | 0.08 | 0.14 | 0.05 | 0.04 | 0.10 | 2.478 | 0.025 | 0.83 | 17.8 |
| 3.4 | 6.83 | 5.71 | 6.72 | 0.14 | 0.02 | 1.39 | 0.96 | 0.61 | 1.00 | 0.17 | 0.27 | 0.71 | 2.540 | 0.169 | 5.82 | 18.9 |
| 3.5 | 6.62 | 5.25 | 5.94 | 0.09 | -0.20 | 0.73 | 0.65 | 0.72 | 0.91 | 0.02 | 0.03 | 0.75 | 2.442 | 0.156 | 5.54 | 17.7 |
| 3.6 | 7.42 | 5.44 | 6.51 | 0.22 | -0.05 | 0.93 | 0.81 | 0.57 | 0.70 | 0.10 | 0.04 | 0.56 | 2.544 | 0.137 | 4.98 | 18.9 |
| 3.7 | 8.63 | 5.78 | 7.32 | 0.18 | -0.14 | 1.30 | 2.42 | 1.04 | 1.64 | 0.50 | 0.39 | 1.15 | 2.710 | 0.313 | 11.76 | 21.5 |
| 3.8 | 8.01 | 5.67 | 6.96 | -0.10 | -0.33 | 0.93 | 4.27 | 1.29 | 2.82 | -0.11 | -0.32 | 1.71 | 2.674 | 0.522 | 20.12 | 22.3 |
| 3.9 | 5.32 | 5.45 | 5.95 | 0.27 | 0.15 | 0.26 | 4.01 | 0.99 | 1.84 | 0.13 | 0.08 | 1.07 | 2.408 | 0.474 | 18.73 | 19.3 |
| 4.0 | 5.09 | 5.97 | 7.02 | 0.04 | -0.33 | 0.92 | 3.15 | 1.30 | 2.19 | 0.30 | 0.33 | 1.25 | 2.494 | 0.443 | 17.97 | 19.9 |
| 4.1 | 5.65 | 5.51 | 6.47 | -0.02 | -0.54 | 0.31 | 2.65 | 2.21 | 4.01 | 0.09 | -0.16 | 2.42 | 2.495 | 0.592 | 24.61 | 21.0 |
| 4.2 | 6.75 | 5.34 | 6.12 | 0.15 | -0.29 | -0.14 | 3.58 | 1.55 | 2.78 | 0.22 | -0.25 | 1.48 | 2.519 | 0.524 | 22.29 | 20.8 |
| 4.3 | 5.37 | 5.52 | 6.46 | 0.12 | -0.11 | -0.10 | 4.97 | 2.10 | 4.12 | 0.30 | -0.26 | 2.15 | 2.516 | 0.741 | 32.29 | 22.8 |
| 4.4 | 3.96 | 4.62 | 4.19 | -0.15 | -0.03 | -1.46 | 3.77 | 1.76 | 4.35 | 0.28 | -0.30 | 1.96 | 2.195 | 0.750 | 33.45 | 20.7 |
| 4.5 | 5.41 | 5.58 | 5.37 | -0.04 | 0.01 | -0.93 | 3.98 | 1.40 | 3.34 | 0.05 | -0.29 | 1.22 | 2.412 | 0.602 | 27.48 | 20.5 |
| 4.6 | 3.11 | 5.09 | 4.23 | -0.14 | -0.16 | -1.68 | 4.48 | 1.72 | 3.90 | 0.14 | -0.33 | 1.24 | 2.177 | 0.772 | 36.01 | 20.8 |
| 4.7 | 3.64 | 5.77 | 4.78 | -0.09 | 0.03 | -1.43 | 2.86 | 1.42 | 3.41 | 0.07 | -0.32 | 0.77 | 2.248 | 0.570 | 27.16 | 18.3 |
| 4.8 | 3.97 | 6.03 | 4.47 | -0.01 | 0.10 | -1.61 | 3.74 | 2.13 | 3.96 | -0.23 | -0.49 | 0.76 | 2.309 | 0.709 | 34.51 | 20.6 |
| 4.9 | 3.44 | 6.07 | 4.18 | 0.34 | 0.41 | -1.69 | 2.45 | 1.81 | 2.79 | 0.10 | -0.06 | 0.14 | 2.202 | 0.534 | 26.53 | 16.9 |
| 5.0 | 4.35 | 6.49 | 4.98 | 0.23 | 0.22 | -1.45 | 3.02 | 2.88 | 3.65 | 0.41 | 0.02 | 0.01 | 2.391 | 0.666 | 33.74 | 20.0 |
| 5.1 | 3.99 | 5.87 | 3.75 | -0.06 | 0.02 | -1.42 | 3.49 | 3.26 | 3.96 | 0.53 | 0.06 | -0.14 | 2.271 | 0.787 | 40.68 | 20.2 |
| 5.2 | 3.91 | 6.17 | 3.87 | -0.07 | 0.00 | -1.32 | 3.18 | 3.10 | 3.67 | 0.39 | 0.02 | -0.41 | 2.276 | 0.728 | 38.37 | 19.3 |
| 5.3 | 3.97 | 6.70 | 4.34 | -0.27 | 0.10 | -1.45 | 3.26 | 3.52 | 3.26 | 0.50 | -0.05 | -0.62 | 2.347 | 0.713 | 38.29 | 19.7 |
| 5.4 | 3.53 | 5.95 | 3.79 | -0.38 | -0.02 | -1.05 | 3.50 | 4.98 | 4.06 | 0.24 | 0.14 | -0.66 | 2.293 | 0.912 | 49.91 | 21.3 |
| 5.5 | 3.65 | 5.85 | 4.44 | -0.22 | -0.12 | -1.17 | 2.95 | 5.04 | 3.16 | 0.17 | -0.03 | -0.89 | 2.302 | 0.808 | 45.02 | 19.8 |
| 5.6 | 3.80 | 5.10 | 4.32 | -0.27 | 0.01 | -0.81 | 3.00 | 5.70 | 3.89 | 0.27 | -0.21 | -1.20 | 2.290 | 0.916 | 52.01 | 20.9 |
| 5.7 | 4.11 | 3.80 | 4.04 | -0.53 | 0.14 | -0.25 | 3.05 | 6.00 | 4.50 | 0.23 | -0.14 | -1.62 | 2.236 | 1.009 | 58.30 | 21.9 |
| 5.8 | 4.26 | 3.48 | 3.99 | -0.48 | 0.07 | 0.21 | 3.55 | 5.28 | 5.25 | 0.04 | -0.15 | -1.75 | 2.238 | 1.048 | 61.59 | 22.7 |
| 5.9 | 4.22 | 3.99 | 3.67 | -0.44 | 0.10 | 0.38 | 3.57 | 5.19 | 4.82 | 0.01 | -0.03 | -1.00 | 2.233 | 1.014 | 60.61 | 22.3 |
| 6.0 | 3.85 | 2.67 | 2.50 | -0.61 | 0.15 | 0.59 | 3.96 | 4.89 | 4.53 | -0.35 | 0.03 | -0.53 | 2.047 | 1.089 | 66.24 | 22.2 |
| 6.1 | 3.46 | 3.00 | 2.50 | -0.18 | 0.09 | 0.49 | 3.99 | 4.87 | 4.11 | -0.45 | 0.18 | -0.72 | 2.029 | 1.066 | 65.88 | 21.3 |
| 6.2 | 3.32 | 2.60 | 2.64 | -0.12 | -0.11 | 0.73 | 3.90 | 4.84 | 3.90 | -0.37 | -0.01 | -0.40 | 1.992 | 1.056 | 66.39 | 21.1 |
| 6.3 | 3.33 | 2.27 | 2.81 | 0.05 | -0.01 | 0.68 | 3.81 | 4.47 | 3.88 | -0.32 | -0.08 | -0.11 | 1.967 | 1.030 | 65.80 | 20.6 |
| 6.4 | 3.24 | 2.42 | 2.89 | 0.05 | 0.01 | 0.66 | 4.03 | 4.35 | 4.36 | -0.17 | -0.08 | -0.14 | 1.995 | 1.064 | 69.01 | 21.3 |
| 6.5 | 3.22 | 2.21 | 2.33 | 0.03 | 0.06 | 0.50 | 4.06 | 4.27 | 4.38 | -0.12 | -0.03 | 0.39 | 1.943 | 1.090 | 71.81 | 21.3 |
| 6.6 | 2.74 | 2.10 | 1.73 | 0.11 | -0.08 | 0.23 | 3.94 | 4.09 | 4.18 | -0.14 | -0.17 | 0.25 | 1.845 | 1.103 | 73.76 | 20.9 |
| 6.7 | 2.66 | 2.14 | 1.86 | 0.16 | 0.25 | 0.16 | 4.18 | 3.94 | 3.71 | 0.03 | -0.27 | 0.27 | 1.837 | 1.074 | 72.92 | 20.2 |
| 6.8 | 2.77 | 1.96 | 1.96 | 0.06 | 0.16 | 0.06 | 4.03 | 3.98 | 3.50 | 0.06 | 0.03 | 0.19 | 1.826 | 1.051 | 72.42 | 19.7 |
| 6.9 | 2.30 | 1.85 | 1.97 | 0.02 | 0.00 | -0.10 | 3.84 | 3.55 | 3.53 | 0.07 | -0.09 | 0.13 | 1.762 | 1.033 | 72.26 | 19.0 |
| 7.0 | 2.07 | 1.97 | 1.75 | 0.14 | 0.08 | 0.01 | 3.71 | 3.58 | 3.54 | -0.04 | -0.13 | 0.17 | 1.736 | 1.040 | 73.77 | 19.0 |
| 7.1 | 2.39 | 2.04 | 1.83 | -0.01 | 0.23 | -0.04 | 3.62 | 3.69 | 3.43 | 0.39 | -0.10 | 0.12 | 1.765 | 1.014 | 72.99 | 18.6 |
| 7.2 | 2.27 | 1.66 | 1.79 | -0.27 | 0.05 | -0.13 | 3.88 | 3.61 | 3.35 | 0.11 | 0.03 | 0.14 | 1.731 | 1.043 | 76.13 | 19.1 |
| 7.3 | 2.23 | 1.97 | 1.89 | -0.24 | 0.16 | -0.28 | 3.65 | 3.12 | 3.10 | -0.05 | 0.07 | 0.07 | 1.717 | 0.958 | 70.91 | 17.3 |
| 7.4 | 2.10 | 2.25 | 1.90 | -0.11 | 0.16 | -0.34 | 3.47 | 3.42 | 3.14 | -0.07 | 0.02 | -0.19 | 1.735 | 0.963 | 72.26 | 17.5 |
| 7.5 | 2.41 | 2.07 | 2.18 | 0.03 | -0.02 | 0.03 | 4.00 | 4.02 | 3.50 | -0.10 | 0.06 | -0.17 | 1.825 | 1.053 | 80.01 | 19.7 |
| 7.6 | 2.03 | 2.00 | 2.01 | -0.23 | 0.09 | -0.17 | 3.64 | 3.22 | 3.32 | 0.02 | -0.01 | -0.22 | 1.727 | 0.983 | 75.72 | 17.8 |
| 7.7 | 1.86 | 1.93 | 1.56 | -0.08 | 0.16 | -0.05 | 4.00 | 3.72 | 3.38 | -0.02 | -0.17 | -0.32 | 1.717 | 1.079 | 84.17 | 19.6 |
| 7.8 | 1.99 | 2.06 | 1.95 | -0.07 | 0.15 | 0.14 | 3.76 | 4.18 | 3.47 | -0.14 | 0.01 | -0.61 | 1.774 | 1.072 | 84.75 | 19.7 |
| 7.9 | 1.73 | 1.85 | 1.91 | -0.17 | 0.43 | 0.29 | 3.66 | 3.93 | 3.39 | -0.08 | 0.02 | -0.34 | 1.721 | 1.063 | 85.15 | 19.5 |
| 8.0 | 1.55 | 1.17 | 1.65 | -0.11 | 0.11 | 0.30 | 3.78 | 3.87 | 3.35 | -0.14 | 0.07 | -0.13 | 1.644 | 1.115 | 90.41 | 20.2 |
| 8.1 | 1.47 | 1.24 | 1.60 | 0.13 | 0.22 | 0.32 | 3.58 | 3.51 | 3.24 | -0.06 | 0.26 | -0.07 | 1.608 | 1.070 | 87.87 | 19.2 |
| 8.2 | 1.61 | 1.27 | 1.68 | 0.11 | -0.09 | 0.44 | 3.53 | 4.09 | 3.82 | -0.04 | 0.26 | -0.05 | 1.677 | 1.137 | 94.50 | 20.8 |
| 8.3 | 1.67 | 1.18 | 1.40 | -0.02 | -0.07 | 0.22 | 3.72 | 3.58 | 3.60 | 0.06 | 0.19 | 0.01 | 1.630 | 1.114 | 93.72 | 20.2 |
| 8.4 | 1.36 | 0.76 | 1.31 | -0.09 | 0.13 | 0.29 | 4.00 | 3.73 | 3.56 | 0.07 | -0.08 | 0.03 | 1.594 | 1.181 | 100.53 | 21.7 |
| 8.5 | 1.29 | 0.77 | 1.30 | -0.09 | 0.03 | 0.28 | 4.06 | 3.74 | 3.73 | 0.08 | 0.22 | 0.05 | 1.600 | 1.200 | 103.42 | 22.1 |
| 8.6 | 0.98 | 0.46 | 0.97 | -0.08 | 0.02 | 0.31 | 3.70 | 3.41 | 3.41 | 0.05 | -0.04 | 0.03 | 1.484 | 1.182 | 103.05 | 21.8 |
| 8.7 | 0.95 | 0.52 | 1.08 | -0.22 | 0.14 | 0.46 | 3.55 | 3.18 | 3.26 | -0.06 | 0.11 | 0.07 | 1.464 | 1.137 | 100.26 | 20.9 |
| 8.8 | 0.93 | 0.56 | 0.78 | -0.17 | 0.00 | 0.23 | 3.68 | 3.38 | 3.61 | -0.27 | 0.14 | 0.14 | 1.483 | 1.200 | 107.05 | 22.1 |
| 8.9 | 0.94 | 0.63 | 0.95 | 0.08 | 0.03 | 0.37 | 3.59 | 2.98 | 3.09 | -0.15 | 0.04 | 0.14 | 1.442 | 1.115 | 100.58 | 20.2 |
| 9.0 | 0.80 | 0.64 | 0.98 | -0.01 | -0.01 | 0.37 | 3.32 | 2.99 | 3.22 | 0.00 | 0.07 | 0.27 | 1.429 | 1.111 | 101.38 | 20.1 |
| 9.1 | 0.26 | 0.26 | 0.52 | -0.01 | 0.03 | 0.24 | 3.42 | 2.88 | 3.20 | -0.08 | 0.13 | 0.31 | 1.329 | 1.192 | 109.92 | 22.5 |
| 9.2 | 0.53 | 0.39 | 0.71 | -0.06 | -0.04 | 0.21 | 3.14 | 2.85 | 3.08 | -0.01 | 0.13 | 0.26 | 1.344 | 1.125 | 104.91 | 20.6 |
| 9.3 | 0.53 | 0.35 | 0.55 | -0.08 | -0.03 | 0.29 | 3.10 | 2.46 | 2.95 | -0.07 | 0.12 | 0.40 | 1.296 | 1.096 | 103.32 | 20.2 |
| 9.4 | 0.37 | 0.40 | 0.61 | -0.03 | -0.06 | 0.05 | 3.01 | 2.39 | 2.81 | -0.10 | 0.03 | 0.48 | 1.272 | 1.077 | 102.61 | 19.5 |
| 9.5 | 0.34 | 0.49 | 0.47 | -0.03 | 0.03 | -0.03 | 2.95 | 2.58 | 2.98 | 0.04 | 0.04 | 0.48 | 1.285 | 1.103 | 106.24 | 20.0 |
| 9.6 | 0.41 | 0.50 | 0.46 | -0.11 | -0.04 | -0.09 | 2.67 | 2.27 | 2.72 | -0.04 | 0.12 | 0.34 | 1.234 | 1.035 | 100.68 | 18.5 |
| 9.7 | 0.27 | 0.56 | 0.34 | -0.11 | -0.07 | -0.20 | 2.60 | 2.28 | 2.57 | -0.11 | 0.00 | 0.34 | 1.204 | 1.030 | 101.29 | 18.6 |
| 9.8 | 0.28 | 0.49 | 0.29 | -0.04 | 0.04 | -0.15 | 2.83 | 2.57 | 2.84 | -0.18 | -0.03 | 0.23 | 1.250 | 1.098 | 109.10 | 20.2 |
| 9.9 | 0.25 | 0.47 | 0.25 | -0.02 | 0.02 | -0.15 | 2.53 | 2.35 | 2.42 | -0.10 | 0.11 | 0.27 | 1.178 | 1.033 | 103.61 | 18.8 |
| 10.0 | 0.33 | 0.48 | 0.46 | -0.03 | -0.05 | -0.20 | 2.50 | 2.28 | 2.37 | -0.14 | 0.03 | 0.18 | 1.193 | 1.000 | 101.31 | 17.8 |
| 10.1 | 0.23 | 0.26 | 0.28 | 0.05 | -0.02 | -0.12 | 2.29 | 2.30 | 2.40 | -0.16 | 0.10 | 0.19 | 1.140 | 1.021 | 104.52 | 18.8 |
| 10.2 | 0.46 | 0.36 | 0.37 | 0.04 | -0.06 | -0.22 | 2.40 | 2.20 | 2.35 | -0.07 | 0.07 | 0.14 | 1.172 | 0.988 | 102.14 | 17.7 |
| 10.3 | 0.43 | 0.31 | 0.34 | -0.01 | -0.05 | -0.18 | 2.31 | 2.06 | 2.28 | -0.15 | -0.01 | 0.05 | 1.141 | 0.971 | 101.40 | 17.5 |
| 10.4 | 0.30 | 0.28 | 0.29 | 0.12 | 0.05 | -0.15 | 2.29 | 1.95 | 2.22 | -0.18 | -0.01 | 0.06 | 1.111 | 0.971 | 102.30 | 17.6 |
| 10.5 | 0.40 | 0.32 | 0.28 | 0.12 | -0.01 | -0.10 | 2.24 | 1.91 | 2.25 | -0.02 | 0.04 | 0.01 | 1.117 | 0.955 | 101.66 | 17.2 |
| 10.6 | 0.41 | 0.42 | 0.26 | 0.08 | -0.03 | -0.12 | 2.24 | 1.76 | 2.10 | 0.01 | 0.05 | 0.11 | 1.103 | 0.923 | 99.17 | 16.3 |
| 10.7 | 0.43 | 0.49 | 0.27 | 0.03 | 0.03 | -0.07 | 2.16 | 1.76 | 1.97 | -0.03 | 0.10 | 0.01 | 1.096 | 0.896 | 97.13 | 15.6 |
| 10.8 | 0.34 | 0.46 | 0.25 | 0.06 | -0.06 | -0.11 | 2.11 | 1.68 | 1.79 | -0.05 | 0.11 | 0.09 | 1.059 | 0.878 | 96.14 | 15.5 |
| 10.9 | 0.29 | 0.54 | 0.43 | -0.01 | -0.09 | -0.15 | 2.17 | 1.72 | 1.83 | 0.00 | 0.13 | 0.03 | 1.090 | 0.875 | 96.72 | 15.1 |
| 11.0 | 0.21 | 0.62 | 0.29 | 0.05 | -0.13 | -0.12 | 1.99 | 1.56 | 1.75 | -0.04 | 0.03 | 0.03 | 1.044 | 0.847 | 94.47 | 14.8 |
| 11.1 | 0.27 | 0.62 | 0.37 | 0.04 | -0.07 | -0.12 | 1.95 | 1.68 | 1.74 | 0.00 | 0.01 | 0.03 | 1.063 | 0.842 | 94.69 | 14.4 |
| 11.2 | 0.31 | 0.68 | 0.43 | -0.06 | -0.08 | -0.10 | 1.97 | 1.65 | 1.66 | -0.04 | 0.04 | 0.00 | 1.071 | 0.820 | 93.08 | 13.7 |
| 11.3 | 0.26 | 0.72 | 0.46 | 0.03 | -0.11 | -0.16 | 1.75 | 1.48 | 1.60 | -0.07 | 0.00 | 0.00 | 1.039 | 0.774 | 88.65 | 12.9 |
| 11.4 | 0.28 | 0.78 | 0.49 | 0.05 | -0.09 | -0.08 | 1.69 | 1.63 | 1.58 | -0.07 | -0.04 | 0.01 | 1.056 | 0.773 | 89.29 | 12.7 |
| 11.5 | 0.36 | 0.80 | 0.57 | 0.09 | -0.03 | -0.09 | 1.66 | 1.66 | 1.56 | -0.11 | -0.01 | -0.05 | 1.072 | 0.757 | 88.28 | 12.1 |
| 11.6 | 0.42 | 0.83 | 0.66 | 0.07 | -0.07 | -0.12 | 1.60 | 1.68 | 1.65 | -0.02 | 0.01 | -0.01 | 1.095 | 0.750 | 88.16 | 11.8 |
| 11.7 | 0.46 | 0.80 | 0.62 | 0.08 | -0.07 | -0.09 | 1.64 | 1.68 | 1.56 | -0.07 | -0.03 | -0.02 | 1.088 | 0.748 | 88.71 | 11.7 |
| 11.8 | 0.38 | 0.78 | 0.63 | 0.10 | -0.06 | -0.10 | 1.55 | 1.63 | 1.53 | 0.01 | -0.02 | 0.01 | 1.067 | 0.736 | 88.03 | 11.6 |
| 11.9 | 0.48 | 0.75 | 0.67 | 0.06 | -0.06 | -0.08 | 1.63 | 1.82 | 1.71 | -0.02 | -0.08 | -0.07 | 1.110 | 0.774 | 93.40 | 12.2 |
| 12.0 | 0.60 | 0.82 | 0.70 | 0.11 | 0.02 | -0.16 | 1.56 | 1.66 | 1.60 | 0.02 | -0.04 | -0.07 | 1.109 | 0.724 | 88.02 | 11.0 |
| 12.1 | 0.45 | 0.77 | 0.61 | 0.05 | -0.02 | -0.08 | 1.61 | 1.71 | 1.67 | 0.04 | -0.03 | -0.11 | 1.091 | 0.763 | 93.54 | 12.0 |
| 12.2 | 0.49 | 0.75 | 0.60 | 0.04 | 0.00 | -0.05 | 1.57 | 1.84 | 1.73 | 0.04 | -0.03 | -0.13 | 1.103 | 0.776 | 96.00 | 12.3 |
| 12.3 | 0.47 | 0.66 | 0.56 | -0.01 | 0.00 | -0.04 | 1.45 | 1.65 | 1.56 | 0.04 | 0.01 | -0.11 | 1.053 | 0.737 | 91.91 | 11.5 |
| 12.4 | 0.49 | 0.64 | 0.46 | 0.01 | -0.03 | -0.02 | 1.51 | 1.74 | 1.63 | -0.05 | -0.02 | -0.06 | 1.060 | 0.768 | 96.57 | 12.3 |
| 12.5 | 0.51 | 0.63 | 0.45 | 0.03 | 0.00 | -0.05 | 1.42 | 1.67 | 1.51 | 0.00 | 0.00 | -0.11 | 1.038 | 0.738 | 93.56 | 11.7 |
| 12.6 | 0.55 | 0.64 | 0.61 | 0.03 | -0.04 | 0.00 | 1.38 | 1.61 | 1.41 | 0.01 | -0.01 | -0.08 | 1.045 | 0.703 | 89.78 | 10.6 |
| 12.7 | 0.59 | 0.64 | 0.61 | 0.02 | -0.04 | -0.03 | 1.38 | 1.55 | 1.42 | -0.01 | -0.02 | -0.13 | 1.046 | 0.693 | 89.15 | 10.3 |
| 12.8 | 0.51 | 0.62 | 0.53 | 0.00 | -0.02 | 0.04 | 1.38 | 1.57 | 1.39 | -0.01 | 0.00 | -0.13 | 1.025 | 0.704 | 91.38 | 10.8 |
| 12.9 | 0.64 | 0.69 | 0.65 | 0.01 | -0.03 | 0.05 | 1.34 | 1.63 | 1.48 | -0.03 | -0.02 | -0.11 | 1.069 | 0.694 | 90.72 | 10.2 |
| 13.0 | 0.64 | 0.61 | 0.59 | 0.05 | -0.03 | 0.08 | 1.35 | 1.59 | 1.37 | 0.02 | -0.02 | -0.03 | 1.044 | 0.690 | 90.88 | 10.3 |
| 13.1 | 0.68 | 0.64 | 0.72 | 0.00 | -0.02 | -0.02 | 1.41 | 1.68 | 1.41 | 0.00 | -0.04 | -0.06 | 1.080 | 0.695 | 92.30 | 10.2 |
| 13.2 | 0.73 | 0.63 | 0.67 | -0.01 | -0.01 | -0.01 | 1.30 | 1.52 | 1.39 | -0.01 | -0.03 | -0.07 | 1.056 | 0.664 | 88.90 | 9.5 |
| 13.5 | 0.65 | 0.57 | 0.69 | 0.08 | -0.01 | 0.02 | 1.46 | 1.60 | 1.38 | -0.06 | -0.02 | -0.06 | 1.060 | 0.698 | 95.54 | 10.4 |
| 14.0 | 0.53 | 0.49 | 0.57 | 0.07 | 0.01 | 0.06 | 1.42 | 1.65 | 1.47 | 0.03 | -0.04 | -0.11 | 1.033 | 0.733 | 103.95 | 11.5 |
| 14.5 | 0.60 | 0.48 | 0.64 | 0.04 | 0.05 | 0.17 | 1.37 | 1.52 | 1.46 | -0.02 | 0.01 | -0.23 | 1.033 | 0.702 | 103.17 | 10.7 |
| 15.0 | 0.60 | 0.39 | 0.50 | 0.05 | 0.05 | 0.16 | 1.18 | 1.29 | 1.31 | 0.04 | 0.01 | -0.04 | 0.962 | 0.655 | 99.64 | 10.3 |
| 15.5 | 0.64 | 0.38 | 0.60 | 0.02 | 0.03 | 0.20 | 1.19 | 1.25 | 1.22 | 0.02 | 0.00 | -0.01 | 0.969 | 0.631 | 99.09 | 9.7 |
| 16.0 | 0.69 | 0.34 | 0.50 | 0.02 | -0.03 | 0.26 | 1.13 | 1.12 | 1.20 | 0.01 | -0.01 | 0.04 | 0.941 | 0.612 | 99.26 | 9.8 |
| 16.5 | 0.73 | 0.29 | 0.44 | 0.01 | 0.05 | 0.24 | 1.09 | 1.05 | 1.12 | 0.00 | -0.01 | 0.07 | 0.916 | 0.594 | 99.38 | 9.8 |
| 17.0 | 0.72 | 0.41 | 0.53 | -0.02 | 0.00 | 0.26 | 1.17 | 0.93 | 1.05 | 0.03 | -0.02 | 0.13 | 0.933 | 0.564 | 97.17 | 8.8 |
| 17.5 | 0.79 | 0.48 | 0.55 | 0.00 | 0.04 | 0.21 | 1.16 | 0.90 | 1.07 | 0.00 | -0.03 | 0.23 | 0.953 | 0.548 | 97.17 | 8.1 |
| 18.0 | 0.70 | 0.53 | 0.57 | -0.06 | -0.05 | 0.17 | 1.33 | 0.97 | 1.10 | 0.03 | 0.06 | 0.31 | 0.970 | 0.584 | 106.57 | 8.6 |
| 18.5 | 0.55 | 0.49 | 0.54 | -0.01 | 0.02 | 0.05 | 1.39 | 0.96 | 1.16 | 0.00 | 0.01 | 0.34 | 0.952 | 0.615 | 115.24 | 9.2 |
| 19.0 | 0.50 | 0.51 | 0.48 | 0.01 | 0.01 | 0.05 | 1.31 | 0.90 | 1.06 | -0.01 | 0.03 | 0.28 | 0.920 | 0.592 | 113.99 | 8.9 |
| 19.5 | 0.37 | 0.48 | 0.47 | -0.03 | 0.00 | -0.02 | 1.20 | 0.79 | 0.96 | -0.01 | -0.01 | 0.24 | 0.870 | 0.565 | 111.62 | 8.8 |
| 20.0 | 0.38 | 0.50 | 0.47 | 0.00 | -0.01 | -0.07 | 1.09 | 0.82 | 0.95 | 0.00 | 0.02 | 0.25 | 0.869 | 0.549 | 111.29 | 8.4 |
| 20.5 | 0.36 | 0.51 | 0.44 | -0.02 | -0.01 | -0.13 | 1.02 | 0.81 | 0.91 | -0.04 | 0.01 | 0.18 | 0.852 | 0.537 | 111.64 | 8.4 |
| 21.0 | 0.40 | 0.53 | 0.45 | 0.03 | 0.01 | -0.14 | 0.98 | 0.77 | 0.88 | -0.02 | 0.02 | 0.18 | 0.851 | 0.515 | 109.69 | 7.9 |
| 21.5 | 0.41 | 0.57 | 0.52 | -0.01 | 0.00 | -0.12 | 0.92 | 0.75 | 0.90 | 0.01 | 0.02 | 0.13 | 0.864 | 0.495 | 107.90 | 7.2 |
| 22.0 | 0.31 | 0.44 | 0.36 | 0.01 | 0.00 | -0.19 | 0.94 | 0.80 | 0.85 | 0.00 | 0.02 | 0.09 | 0.808 | 0.533 | 118.82 | 9.3 |
| 22.5 | 0.19 | 0.42 | 0.27 | 0.03 | -0.02 | -0.16 | 0.88 | 0.83 | 0.83 | 0.00 | 0.03 | 0.02 | 0.771 | 0.550 | 125.40 | 10.7 |
| 23.0 | 0.19 | 0.27 | 0.25 | 0.00 | 0.00 | -0.15 | 0.75 | 0.67 | 0.70 | 0.03 | 0.00 | 0.03 | 0.700 | 0.506 | 117.87 | 11.2 |
| 23.5 | 0.21 | 0.37 | 0.32 | 0.00 | -0.02 | -0.12 | 0.65 | 0.58 | 0.62 | 0.00 | 0.02 | 0.03 | 0.703 | 0.439 | 104.45 | 9.3 |
| 24.0 | 0.25 | 0.38 | 0.31 | 0.01 | 0.01 | -0.12 | 0.65 | 0.58 | 0.64 | 0.01 | 0.00 | 0.02 | 0.711 | 0.436 | 106.05 | 9.0 |
| 24.5 | 0.26 | 0.38 | 0.28 | 0.00 | -0.02 | -0.09 | 0.57 | 0.57 | 0.57 | 0.00 | 0.02 | -0.01 | 0.688 | 0.412 | 102.23 | 9.1 |
| 25.0 | 0.27 | 0.38 | 0.31 | -0.01 | -0.01 | -0.08 | 0.49 | 0.52 | 0.47 | 0.00 | 0.00 | -0.02 | 0.673 | 0.366 | 92.84 | 8.5 |

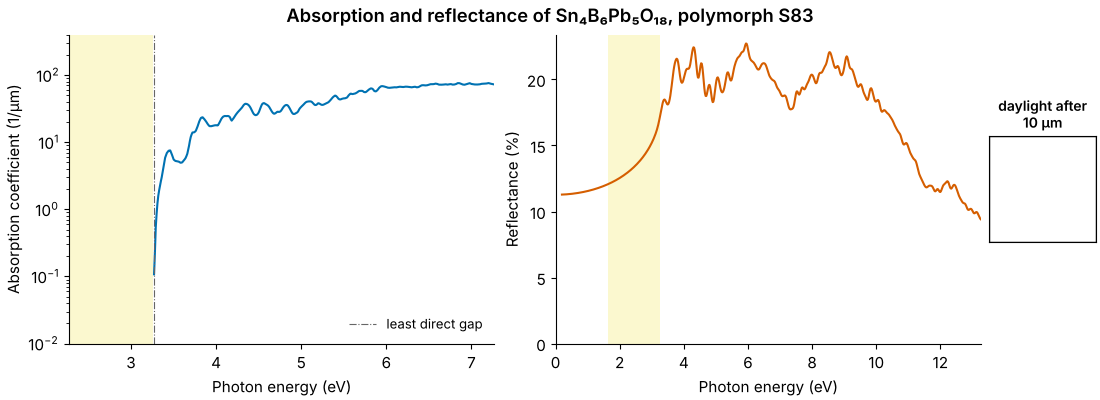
The absorption coefficient of the mean permittivity (left), and the reflectance face on as a mean over polarisations, smoothed by 0.05 eV (middle), moved up by 0.54 eV to HSE06's gap. Yellow marks the visible range. The square is the colour of daylight after 10 µm of the crystal, with no loss to reflection.

Daylight that has passed 10 µm of the crystal has the CIELAB coordinates L* 100, a* 0, b* 0, which is colourless. With no shift it has L* 100, a* -18, b* 38, which is yellow-green. Daylight and the eye are the CIE's standards, D65 and the observer of 1931. Excitons, which are left out, absorb below the gap, and so could colour it.

These are the most prominent peaks of the mean ε₂ between bands below 13 eV, after smoothing by 0.1 eV. The shares are those of the transitions within 0.25 eV of each, by the shells on which they start and end.

| Energy (eV) | ε₂ | Largest shares |
| --- | --- | --- |
| 4.34 | 3.36 | O p → Pb p 14%, O p → O p 13% and O p → Sn p 13% |
| 5.92 | 4.51 | O p → Pb p 22%, O p → O p 16% and O p → Sn p 13% |

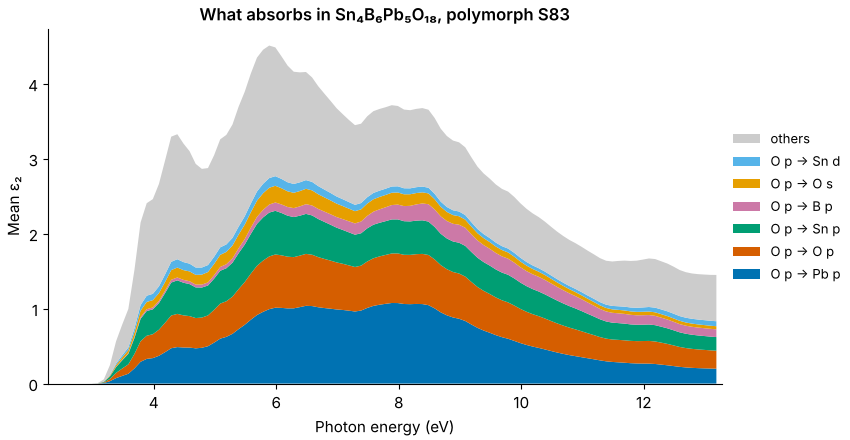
The mean ε₂, moved up by 0.54 eV to HSE06's gap, smoothed by 0.1 eV and split by the shells on which its transitions start and end. The shares are those at the coarser mesh's points, by the states' weights in the atoms' spheres.

#### Energy loss and films

A fast electron loses energy in proportion to −Im(1/ε), which peaks at a plasmon, where ε₁ passes through zero. A peak at which ε₁ stays far from zero comes from transitions between bands, and the main plasmon can lie above the range shown. Local fields, which are left out, move such peaks, and transitions above 30 eV count here only by their static part. The curve is highest near the end of its range, and isn't reliable there, since local fields can damp such a rise strongly and the calculated bands are running out.

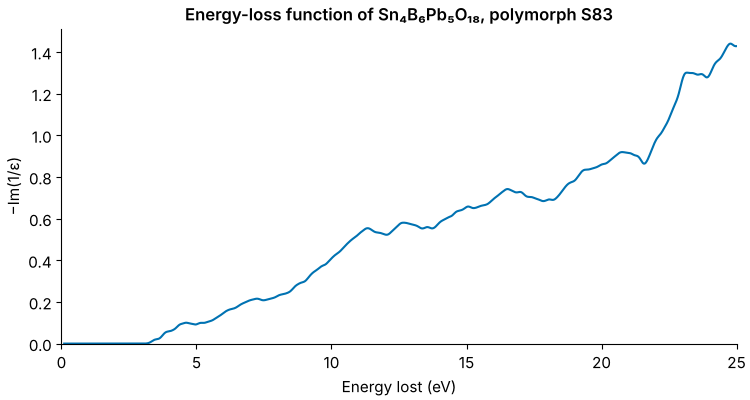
The loss function of the mean permittivity, as fast electrons would see it at small angles, moved up by 0.54 eV to HSE06's gap, smoothed by 0.1 eV.

A free-standing film of thickness d passes the share |(1 − r²) e^(iδ) / (1 − r² e^(2iδ))|² of the light, with r = (√ε − 1)/(√ε + 1) and δ = 2π √ε d/λ. The table gives it in %, for the mean permittivity.

| Wavelength (nm) | 50 nm | 200 nm | 1000 nm |
| --- | --- | --- | --- |
| 193 | 2.4 | 0.0 | 0.0 |
| 248 | 13.8 | 0.1 | 0.0 |
| 355 | 46.6 | 21.0 | 0.2 |
| 405 | 54.5 | 66.2 | 56.7 |
| 486 | 58.4 | 78.2 | 97.5 |
| 589 | 64.8 | 61.0 | 86.3 |
| 656 | 68.6 | 73.0 | 65.2 |
| 1064 | 83.9 | 78.8 | 86.6 |
| 1550 | 91.5 | 63.2 | 65.9 |
| 2500 | 96.5 | 70.6 | 66.3 |

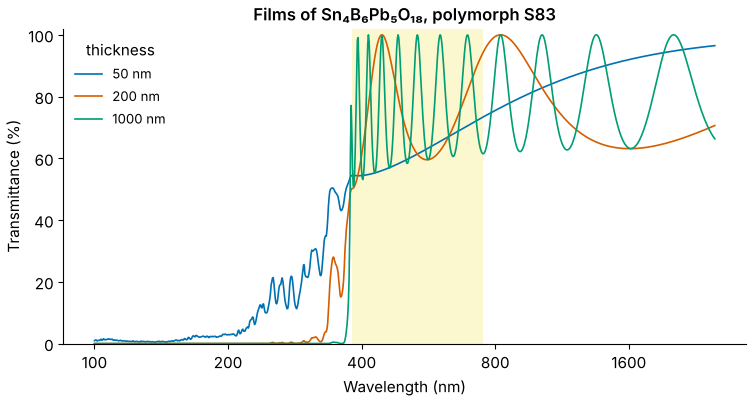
The transmittance of free-standing films of fine grains, with their interference fringes, moved up by 0.54 eV to HSE06's gap. Yellow marks the visible range.

#### Refractive index

Under the gap the principal indices are the roots of the tensor's eigenvalues, and the birefringence is the greatest less the least. The lattice's part, which lowers the index in the infrared, is left out.

| Wavelength (nm) | Least | Middle | Greatest | Mean | Birefringence |
| --- | --- | --- | --- | --- | --- |
| 405 | 2.100 | 2.369 | 2.433 | 2.301 | 0.333 |
| 486 | 2.032 | 2.221 | 2.258 | 2.170 | 0.226 |
| 589 | 1.993 | 2.150 | 2.180 | 2.108 | 0.187 |
| 656 | 1.978 | 2.126 | 2.153 | 2.086 | 0.176 |
| 1064 | 1.943 | 2.072 | 2.095 | 2.037 | 0.152 |
| 1550 | 1.933 | 2.057 | 2.078 | 2.023 | 0.145 |
| 2500 | 1.927 | 2.049 | 2.070 | 2.015 | 0.142 |
| 5000 | 1.925 | 2.045 | 2.066 | 2.012 | 0.141 |

The Abbe number is (n₅₈₉ − 1)/(n₄₈₆ − n₆₅₆) = 1.1077/0.08456 = 13. Infrared phonons and excitons, which are missing, would both lower it.

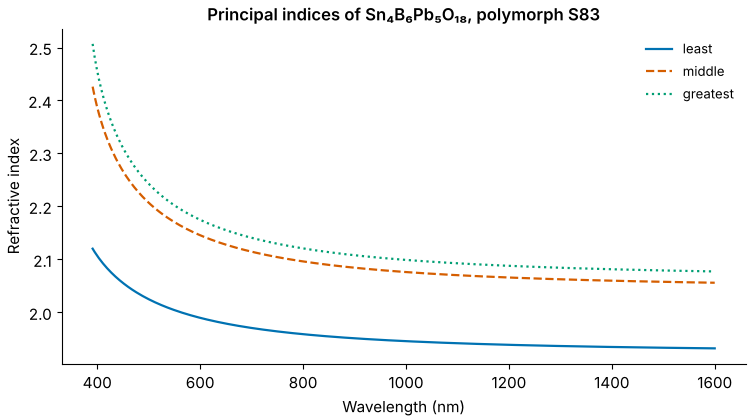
The three principal refractive indices where the crystal doesn't absorb by direct transitions, moved up by 0.54 eV to HSE06's gap. The lattice's part is left out.

Up to 2.45 eV the mean permittivity fits Sellmeier's form n² = 2.4295 + 1.6174 λ²/(λ² − 0.06915), with λ in µm, and misses by 3.8e-04 as a root mean square. From it come the group index, n − λ dn/dλ, and the dispersion of the group velocity, λ³/(2πc²) d²n/dλ². The lattice's part, which turns the dispersion negative in the infrared, is left out.

| Wavelength (nm) | Index | Group index | Dispersion (fs²/mm) |
| --- | --- | --- | --- |
| 589 | 2.109 | 2.348 | 966 |
| 656 | 2.087 | 2.264 | 756 |
| 1064 | 2.038 | 2.093 | 335 |
| 1550 | 2.024 | 2.048 | 208 |
| 2500 | 2.016 | 2.025 | 122 |

#### Excitons

The gap is indirect, so this is the exciton between the two band edges, and not the one that light makes directly. The band structure's run gave the edges' curvatures along x, y and z, as inverse masses in units of the free electron's: 0.598, 0.856, 0.845 for holes and 0.682, 1.181, 0.630 for electrons. Their means are 0.766 and 0.831, so the reduced mass is μ = 1/(0.766 + 0.831) = 0.626. With the electronic permittivity ε = 4.05, the hydrogen model binds an exciton by 13.606 eV × μ/ε² = 520 meV, at a radius of 0.529 Å × ε/μ = 3.4 Å. That radius is under 8 Å, the least at which the model is trusted here, so the number only says that the exciton is tightly bound.

#### As a solar absorber

A film of thickness d with a mirror behind it absorbs the share 1 − exp(−2αd) of each energy in the standard spectrum AM1.5G (ASTM G173, 1000 W/m²), which gives its short-circuit current J. Its dark current is taken as the emission of a perfect absorber with its gap of 2.7826 eV, without spin–orbit coupling, at 300 K: J₀ = 2πq (kT)³ (x² + 2x + 2) exp(−x)/(h³c²) = 5.80e-41 mA/cm², with q the electron's charge and x the gap over kT. So a weak edge lowers the current, and isn't allowed to raise the open-circuit voltage, V = kT ln(J/J₀ + 1)/q. The efficiency is the greatest power on the diode's curve, J × V × the fill factor, over the sunlight's. All the sunlight above the gap would give 3.2 mA/cm² and 7.4%, which is Shockley and Queisser's limit. Defects, reflection and transport are left out.

| Thickness (nm) | J (mA/cm²) | Share of the light above the gap (%) | V (V) | Fill factor | Efficiency (%) |
| --- | --- | --- | --- | --- | --- |
| 50 | 0.40 | 12 | 2.371 | 0.940 | 0.9 |
| 100 | 0.57 | 18 | 2.380 | 0.941 | 1.3 |
| 200 | 0.71 | 22 | 2.386 | 0.941 | 1.6 |
| 500 | 0.82 | 25 | 2.390 | 0.941 | 1.8 |
| 1000 | 0.85 | 26 | 2.391 | 0.941 | 1.9 |
| 2000 | 0.87 | 27 | 2.392 | 0.941 | 2.0 |
| 5000 | 0.89 | 27 | 2.392 | 0.941 | 2.0 |

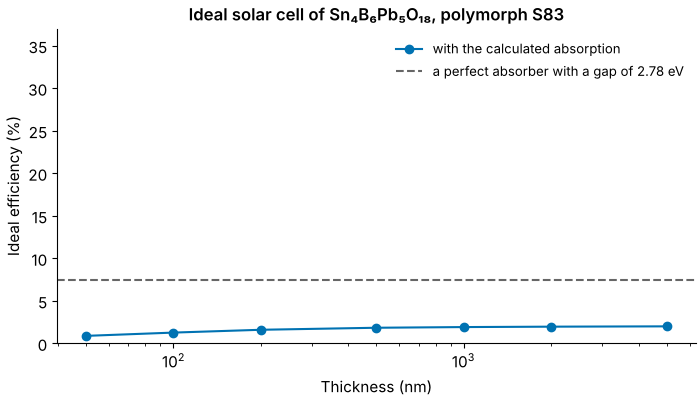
An ideal solar cell's efficiency against the film's thickness, with two passes of the light and a perfect absorber's dark current.

#### Error bars

Each value was found again from the coarser mesh's spectrum, and with the gap raised by its own error bar. Its error bar is the root of the sum of the two changes' squares. That covers the sampling of the Brillouin zone alone. The last column has each value with r²SCAN+rVV10's own gap, and so shows how much it hangs on the functional. Neither covers excitons, local fields or the lattice's motion.

|  | Finer mesh | Coarser mesh | Gap raised by its error bar | ± | With no shift |
| --- | --- | --- | --- | --- | --- |
| Mean electronic permittivity after the shift | 4.047 | 4.048 | 4.001 | 0.046 | 4.302 |
| Least principal permittivity | 3.701 | 3.702 | 3.664 | 0.037 | 3.905 |
| Greatest principal permittivity | 4.261 | 4.262 | 4.210 | 0.052 | 4.550 |
| Mean index at 589 nm | 2.1077 | 2.1083 | 2.0899 | 0.0177 | 2.2161 |
| Birefringence at 589 nm without local fields | 0.1874 | 0.1870 | 0.1801 | 0.0073 | 0.2412 |
| Abbe number | 13.1 | 13.0 | 14.1 | 1.0 | 7.9 |
| Energy at which absorption first reaches 1 per µm (eV) | 3.305 | 3.274 | 3.411 | 0.111 | 2.774 |
| Absorption 0.5 eV above the least direct gap (1/µm) | 15.81 | 19.54 | 16.13 | 3.75 | 13.33 |
| Absorption 1 eV above the least direct gap (1/µm) | 29.54 | 32.20 | 30.39 | 2.79 | 25.72 |
| Ideal solar efficiency of a 500 nm film (%) | 1.84 | 1.95 | 1.37 | 0.48 | 5.86 |
| Ideal solar efficiency of a 2 µm film (%) | 1.97 | 2.02 | 1.48 | 0.49 | 6.28 |
| Solar limit of a perfect absorber with the same gap (%) | 7.39 | 7.39 | 5.94 | 1.45 | 17.59 |
| Reflectance at 589 nm (%) | 12.70 | 12.71 | 12.44 | 0.26 | 14.29 |

The error bar of HSE06's gaps is the 0.1082 eV between its two meshes, and covers the mesh alone.

#### Limits

The least gap is 0.49 eV under the least direct one, and absorption between the two, which needs a phonon, is left out.

The shift rests on HSE06. Another hybrid can give another gap, which the error bars don't cover.

The exciton's radius is too small for the hydrogen model, so its binding is only a rough size.

Local fields differ between the axes, so they can change the birefringence by far more than its error bar here. A self-consistent response to a field includes them, and this spectrum doesn't.

The search for the band edges of S83 (P1) left out the spectrum's 4×2×2 mesh, which has a higher valence top and a lower conduction bottom. These are VASP's levels there in r²SCAN+rVV10.

```
 k-point    10 :       0.0000    0.5000    0.5000
  band No.  band energies     occupation
    130       1.4690      2.00000
    131       2.2245      2.00000
    132       5.1571      0.00000
    133       5.4615      0.00000
 k-point    12 :       0.5000    0.5000    0.5000
  band No.  band energies     occupation
    130       1.3734      2.00000
    131       1.6482      2.00000
    132       4.3988      0.00000
    133       4.9642      0.00000
```

With them the gap is 4.3988 − 2.2245 = 2.174 eV and not 2.247, so HSE06's gap or the shift may be off by about as much.



Further known sources of error: the limited number of empty bands.

## Carrier masses of Sn4B6Pb5O18 (S83)

The bands are VASP's, in r²SCAN, with a Hubbard U where the polymorph has one.

The values are those of state S83, which stands for the polymorph.

### The bands

The cell, in Å, is the one relaxed in r²SCAN+rVV10, with 33 atoms. Tensors below are in its Cartesian frame, directions in square brackets are the nearest short multiples of its vectors, within 8°, and k-points are fractions of its reciprocal vectors.

```
    5.0266    -0.0024    -0.0055
   -0.0264    10.0295     0.0866
   -2.4034    -2.3718    10.6021
```

The density was found in r²SCAN without spin–orbit coupling, in VASP, with plane waves to 500 eV on a 5×3×3 mesh. rVV10, which serves the forces, is left out.

VASP printed these iterations, with the energy, its change and the residuals:

```
       N       E                     dE             d eps       ncg     rms          rms(c)
DAV:   1    -0.594311788924E+03   -0.59431E+03   -0.60947E+00 11540   0.272E+01    0.199E+00
DAV:   2    -0.594420028018E+03   -0.10824E+00   -0.12699E+00 14812   0.862E+00    0.130E+00
DAV:   3    -0.594423106794E+03   -0.30788E-02   -0.16816E-01 14788   0.585E+00    0.657E-01
DAV:   4    -0.594435475420E+03   -0.12369E-01   -0.67528E-02 14812   0.192E+00    0.373E-01
DAV:   5    -0.594434499894E+03    0.97553E-03   -0.88399E-03 14668   0.134E+00    0.215E-01
DAV:   6    -0.594433976470E+03    0.52342E-03   -0.63141E-03 11892   0.575E-01    0.738E-02
DAV:   7    -0.594434028567E+03   -0.52097E-04   -0.13695E-03 12780   0.401E-01    0.336E-02
DAV:   8    -0.594433914105E+03    0.11446E-03   -0.89824E-05  6124   0.200E-01    0.145E-02
DAV:   9    -0.594433905761E+03    0.83436E-05   -0.62978E-05  6188   0.115E-01    0.558E-03
DAV:  10    -0.594433906840E+03   -0.10788E-05   -0.32037E-05  5788   0.115E-01
   1 F= -.59443391E+03 E0= -.59443391E+03  d E =-.776102-114
```

Transport needs the bands' slopes within a few kT of each edge, which a uniform mesh smooths over where a valley is narrow. So the levels were found on an 8×4×4 mesh, and its spacing was then halved, up to three times, wherever a band bends sharply near an edge. That gave 220 distinct k-points, 68 of them on the uniform mesh. 5 valence and 4 conduction bands come within 1.2 eV of the edges, and BoltzTraP2 fitted each by a Fourier series that reaches 78 Å in real space. The density, the levels and the fit took 4527 s on 16 CPUs (AMD EPYC).

These are the levels in eV that VASP returned at the 160 k-points that come nearest to either edge, with the nearest first. V1 is the highest valence level and C1 the lowest conduction level.

| k | V3 | V2 | V1 | C1 | C2 | C3 |
| --- | --- | --- | --- | --- | --- | --- |
| (0, 0.5, 0.5) | 1.4349 | 1.4904 | 2.2394 | 5.2228 | 5.5162 | 5.7643 |
| (0.438, 0.5, 0.375) | 1.2291 | 1.5127 | 1.6664 | 4.4831 | 5.1569 | 5.3179 |
| (0.5, 0.5, 0.5) | 1.1860 | 1.3966 | 1.6697 | 4.4898 | 5.0545 | 5.4258 |
| (0.438, 0.5, 0.25) | 1.2217 | 1.5272 | 1.6679 | 4.4899 | 5.2014 | 5.2635 |
| (0.062, 0.5, 0.5) | 1.4301 | 1.4965 | 2.2243 | 5.1712 | 5.5071 | 5.7201 |
| (0.5, 0.5, 0.375) | 1.1799 | 1.4030 | 1.6721 | 4.4935 | 5.0670 | 5.3778 |
| (0, 0.5, 0.375) | 1.3928 | 1.5578 | 2.2234 | 5.2396 | 5.5178 | 5.7628 |
| (0.438, −0.375, 0.25) | 1.2223 | 1.5060 | 1.6962 | 4.4951 | 5.2083 | 5.3152 |
| (0.438, −0.375, 0.375) | 1.2208 | 1.4799 | 1.6945 | 4.5009 | 5.1257 | 5.4011 |
| (0, 0.375, 0.5) | 1.3804 | 1.5549 | 2.2161 | 5.2359 | 5.5114 | 5.7653 |
| (0.438, 0.5, 0.5) | 1.2293 | 1.4624 | 1.6761 | 4.5019 | 5.0746 | 5.4033 |
| (0.5, 0.5, 0.25) | 1.1711 | 1.4086 | 1.6807 | 4.5037 | 5.0832 | 5.3365 |
| (0.062, 0.5, 0.375) | 1.4185 | 1.5416 | 2.2116 | 5.1961 | 5.4983 | 5.7523 |
| (0.062, 0.5, −0.375) | 1.3699 | 1.5719 | 2.2051 | 5.1774 | 5.5025 | 5.7064 |
| (0, 0.375, 0.375) | 1.3555 | 1.6165 | 2.2032 | 5.2788 | 5.5177 | 5.7555 |
| (0.062, −0.375, 0.5) | 1.3641 | 1.5734 | 2.2020 | 5.1731 | 5.5224 | 5.7235 |
| (0.5, 0.5, 0.125) | 1.1959 | 1.4011 | 1.6924 | 4.5158 | 5.0731 | 5.3487 |
| (0.062, 0.375, 0.5) | 1.4019 | 1.5345 | 2.2015 | 5.1920 | 5.4817 | 5.7263 |
| (0.438, −0.375, 0.125) | 1.2333 | 1.5000 | 1.6989 | 4.5161 | 5.1959 | 5.2991 |
| (0.438, 0.5, 0.125) | 1.2102 | 1.4952 | 1.6840 | 4.5198 | 5.1056 | 5.3446 |
| (0.375, 0.5, 0.375) | 1.2969 | 1.6004 | 1.7131 | 4.5208 | 5.1639 | 5.3833 |
| (0.5, 0.5, 0) | 1.2124 | 1.3936 | 1.6981 | 4.5214 | 5.0620 | 5.3669 |
| (0.5, 0.375, −0.375) | 1.2041 | 1.4006 | 1.6897 | 4.5217 | 5.0614 | 5.4274 |
| (0, 0.375, −0.375) | 1.4373 | 1.5183 | 2.1954 | 5.2219 | 5.5078 | 5.7756 |
| (0.375, −0.375, 0.375) | 1.2710 | 1.5817 | 1.7315 | 4.5240 | 5.1678 | 5.4242 |
| (0.5, 0.375, −0.25) | 1.2072 | 1.3970 | 1.7037 | 4.5253 | 5.0823 | 5.3789 |
| (0.062, 0.375, 0.375) | 1.3684 | 1.6063 | 2.1922 | 5.2411 | 5.4734 | 5.7527 |
| (0.375, −0.375, 0.25) | 1.2673 | 1.6290 | 1.7001 | 4.5258 | 5.1948 | 5.4226 |
| (0.5, 0.375, 0.5) | 1.1997 | 1.4172 | 1.6768 | 4.5258 | 5.0541 | 5.3796 |
| (0.438, −0.375, 0.5) | 1.2184 | 1.4368 | 1.6923 | 4.5312 | 5.0524 | 5.4173 |
| (0.062, −0.375, 0.375) | 1.4372 | 1.5306 | 2.1853 | 5.1712 | 5.5156 | 5.7555 |
| (0.062, −0.375, −0.375) | 1.3441 | 1.6240 | 2.1847 | 5.1988 | 5.5157 | 5.7146 |
| (0.438, 0.375, 0.375) | 1.2526 | 1.5542 | 1.6571 | 4.5357 | 5.1726 | 5.2242 |
| (0.5, 0.375, −0.125) | 1.2215 | 1.3975 | 1.7131 | 4.5358 | 5.0916 | 5.3396 |
| (0, 0.5, 0.25) | 1.3443 | 1.6489 | 2.1807 | 5.2880 | 5.5203 | 5.7506 |
| (0.5, 0.375, 0.375) | 1.1895 | 1.4427 | 1.6695 | 4.5381 | 5.0580 | 5.3193 |
| (0.062, 0.375, −0.375) | 1.4246 | 1.5203 | 2.1786 | 5.1711 | 5.4864 | 5.7005 |
| (0.438, 0.5, −0.375) | 1.2235 | 1.4075 | 1.6842 | 4.5390 | 5.0136 | 5.4202 |
| (0.125, 0.5, 0.5) | 1.4168 | 1.5124 | 2.1783 | 5.0383 | 5.4335 | 5.6307 |
| (0.375, 0.5, 0.25) | 1.2920 | 1.6379 | 1.6808 | 4.5399 | 5.1440 | 5.3832 |
| (0.375, 0.5, 0.5) | 1.2848 | 1.5453 | 1.7315 | 4.5403 | 5.1193 | 5.3941 |
| (0.438, 0.375, 0.5) | 1.2533 | 1.5111 | 1.6725 | 4.5413 | 5.1012 | 5.3233 |
| (0.062, 0.5, 0.25) | 1.3755 | 1.6319 | 2.1716 | 5.2462 | 5.4805 | 5.7689 |
| (0.125, 0.5, 0.375) | 1.4463 | 1.5245 | 2.1686 | 5.0719 | 5.4216 | 5.6510 |
| (0.5, 0.375, 0) | 1.2254 | 1.4095 | 1.7107 | 4.5510 | 5.0689 | 5.3416 |
| (0.5, 0.375, 0.25) | 1.1880 | 1.4520 | 1.6759 | 4.5540 | 5.0508 | 5.3146 |
| (0.438, 0.375, 0.25) | 1.2432 | 1.5440 | 1.6717 | 4.5546 | 5.1068 | 5.2762 |
| (0, 0.375, 0.25) | 1.3345 | 1.6761 | 2.1606 | 5.3412 | 5.5218 | 5.7336 |
| (0.062, 0.5, −0.25) | 1.3223 | 1.6591 | 2.1603 | 5.2134 | 5.4909 | 5.7164 |
| (0.125, 0.375, 0.5) | 1.4329 | 1.5133 | 2.1585 | 5.0646 | 5.4041 | 5.6071 |
| (0.438, −0.375, 0) | 1.2476 | 1.4726 | 1.6959 | 4.5592 | 5.0862 | 5.3574 |
| (0.375, −0.375, 0.5) | 1.2611 | 1.5258 | 1.7417 | 4.5595 | 5.1034 | 5.4021 |
| (0.438, 0.5, 0) | 1.2125 | 1.4417 | 1.6948 | 4.5596 | 5.0250 | 5.3918 |
| (0.125, −0.375, 0.5) | 1.3470 | 1.5881 | 2.1576 | 5.0293 | 5.4810 | 5.6296 |
| (0.5, 0.375, 0.125) | 1.2065 | 1.4350 | 1.6949 | 4.5604 | 5.0466 | 5.3405 |
| (0.125, 0.5, −0.375) | 1.3494 | 1.5809 | 2.1567 | 5.0317 | 5.4458 | 5.6111 |
| (0.062, 0.375, 0.25) | 1.3527 | 1.6693 | 2.1537 | 5.3016 | 5.4672 | 5.7435 |
| (0, 0.25, 0.5) | 1.2896 | 1.6580 | 2.1522 | 5.2600 | 5.5150 | 5.7701 |
| (0.375, −0.375, 0.125) | 1.2515 | 1.6339 | 1.6736 | 4.5656 | 5.1458 | 5.4238 |
| (0.438, −0.25, 0.25) | 1.2423 | 1.4950 | 1.7353 | 4.5657 | 5.1439 | 5.3879 |
| (0, 0.375, −0.25) | 1.3795 | 1.6030 | 2.1488 | 5.2382 | 5.5084 | 5.7811 |
| (0.438, 0.375, −0.375) | 1.2521 | 1.4511 | 1.6919 | 4.5694 | 5.0324 | 5.4173 |
| (0.125, −0.375, 0.375) | 1.4251 | 1.5520 | 2.1454 | 5.0440 | 5.4574 | 5.6711 |
| (0.375, −0.25, 0.25) | 1.2720 | 1.6029 | 1.7439 | 4.5728 | 5.2046 | 5.4142 |
| (0.438, −0.25, 0.125) | 1.2581 | 1.5058 | 1.7348 | 4.5729 | 5.2002 | 5.3072 |
| (0.438, 0.5, −0.25) | 1.2103 | 1.3785 | 1.6902 | 4.5755 | 4.9783 | 5.4020 |
| (0.062, −0.25, 0.5) | 1.2773 | 1.6678 | 2.1411 | 5.1863 | 5.5418 | 5.7287 |
| (0, 0.25, 0.375) | 1.3015 | 1.6886 | 2.1392 | 5.3048 | 5.5367 | 5.7560 |
| (0.062, 0.25, 0.5) | 1.3113 | 1.6438 | 2.1392 | 5.2240 | 5.4579 | 5.7534 |
| (0.375, 0.375, 0.375) | 1.3289 | 1.6119 | 1.7175 | 4.5790 | 5.1414 | 5.3127 |
| (0.375, 0.375, 0.5) | 1.3156 | 1.5765 | 1.7301 | 4.5808 | 5.1355 | 5.3445 |
| (0.125, 0.375, −0.375) | 1.4082 | 1.5286 | 2.1350 | 5.0406 | 5.4086 | 5.5991 |
| (0.438, −0.25, 0.375) | 1.2383 | 1.4684 | 1.7276 | 4.5845 | 5.0830 | 5.4202 |
| (0.438, 0.5, −0.125) | 1.2159 | 1.3939 | 1.6951 | 4.5853 | 4.9793 | 5.3981 |
| (0.125, 0.5, 0.25) | 1.4096 | 1.6086 | 2.1317 | 5.1204 | 5.4123 | 5.6470 |
| (0.062, 0.375, −0.25) | 1.3422 | 1.6191 | 2.1313 | 5.1825 | 5.4841 | 5.7016 |
| (0.062, 0.25, 0.375) | 1.3171 | 1.6863 | 2.1308 | 5.2736 | 5.4747 | 5.7535 |
| (0.438, 0.375, 0.125) | 1.2228 | 1.4928 | 1.7001 | 4.5876 | 5.0303 | 5.3468 |
| (0, 0.5, 0.125) | 1.2985 | 1.7270 | 2.1291 | 5.3588 | 5.5182 | 5.7169 |
| (0.375, −0.25, 0.375) | 1.2741 | 1.5633 | 1.7603 | 4.5885 | 5.1485 | 5.4138 |
| (0, 0.25, −0.375) | 1.3727 | 1.6033 | 2.1280 | 5.2243 | 5.4966 | 5.7917 |
| (0.375, −0.25, 0.125) | 1.2696 | 1.6206 | 1.7153 | 4.5934 | 5.2149 | 5.3946 |
| (0.375, 0.5, 0.125) | 1.2729 | 1.5981 | 1.6898 | 4.5942 | 5.0618 | 5.4100 |
| (0.375, 0.5, −0.375) | 1.2688 | 1.4895 | 1.7324 | 4.5947 | 5.0450 | 5.3951 |
| (0.062, −0.25, 0.375) | 1.3539 | 1.6264 | 2.1219 | 5.1668 | 5.5302 | 5.7582 |
| (0.312, −0.375, 0.375) | 1.3246 | 1.6035 | 1.8450 | 4.5973 | 5.1885 | 5.4996 |
| (0.062, 0.5, 0.125) | 1.3269 | 1.7122 | 2.1201 | 5.3006 | 5.4665 | 5.7499 |
| (0.438, 0.375, −0.25) | 1.2512 | 1.3997 | 1.7078 | 4.6048 | 4.9834 | 5.4350 |
| (0.125, 0.5, −0.25) | 1.3126 | 1.6583 | 2.1105 | 5.0521 | 5.4595 | 5.6167 |
| (0.062, 0.5, −0.125) | 1.2886 | 1.7316 | 2.1091 | 5.2676 | 5.4840 | 5.7257 |
| (0.438, −0.25, 0) | 1.2693 | 1.5059 | 1.7212 | 4.6088 | 5.1718 | 5.2747 |
| (0.312, 0.5, 0.375) | 1.3658 | 1.5852 | 1.8520 | 4.6094 | 5.1435 | 5.4959 |
| (0.5, 0.25, −0.25) | 1.2338 | 1.4242 | 1.7333 | 4.6095 | 5.0507 | 5.4249 |
| (0.312, 0.5, 0.5) | 1.3349 | 1.5577 | 1.8584 | 4.6116 | 5.1587 | 5.4520 |
| (0.5, 0.25, −0.375) | 1.2315 | 1.4383 | 1.7129 | 4.6124 | 5.0483 | 5.3811 |
| (0, 0.375, 0.125) | 1.2998 | 1.7290 | 2.1050 | 5.3833 | 5.5199 | 5.7069 |
| (0.438, −0.375, −0.25) | 1.2175 | 1.4175 | 1.6835 | 4.6128 | 4.9678 | 5.3726 |
| (0.5, 0.25, −0.125) | 1.2420 | 1.4248 | 1.7456 | 4.6138 | 5.0613 | 5.3730 |
| (0.375, 0.375, 0.25) | 1.3259 | 1.6103 | 1.7131 | 4.6142 | 5.0762 | 5.3363 |
| (0.125, 0.25, 0.5) | 1.3494 | 1.6246 | 2.1033 | 5.0970 | 5.3918 | 5.5875 |
| (0.125, −0.25, 0.5) | 1.2681 | 1.6708 | 2.1033 | 5.0365 | 5.5296 | 5.6213 |
| (0, 0.5, 0) | 1.2779 | 1.7614 | 2.1029 | 5.4063 | 5.5104 | 5.6876 |
| (0.312, −0.375, 0.25) | 1.3354 | 1.6285 | 1.8152 | 4.6166 | 5.1685 | 5.5437 |
| (0.438, 0.375, 0) | 1.2053 | 1.4327 | 1.7168 | 4.6166 | 4.9830 | 5.3829 |
| (0.188, 0.5, 0.5) | 1.3978 | 1.5310 | 2.1000 | 4.8737 | 5.3046 | 5.5923 |
| (0.312, −0.375, 0.5) | 1.2893 | 1.5732 | 1.8506 | 4.6185 | 5.1835 | 5.4288 |
| (0.375, 0.375, −0.375) | 1.2958 | 1.5292 | 1.7349 | 4.6193 | 5.0751 | 5.3848 |
| (0, 0.375, −0.125) | 1.3127 | 1.6956 | 2.0958 | 5.2838 | 5.5121 | 5.7675 |
| (0.438, 0.375, −0.125) | 1.2335 | 1.3909 | 1.7179 | 4.6246 | 4.9663 | 5.4050 |
| (0.188, 0.5, 0.375) | 1.4562 | 1.5227 | 2.0929 | 4.9100 | 5.2711 | 5.6329 |
| (0.5, 0.25, 0.5) | 1.2243 | 1.4678 | 1.6921 | 4.6248 | 5.0416 | 5.3103 |
| (0, 0.25, 0.25) | 1.3079 | 1.7036 | 2.0922 | 5.3332 | 5.5417 | 5.7505 |
| (0.062, 0.5, 0) | 1.2898 | 1.7556 | 2.0887 | 5.3109 | 5.4752 | 5.7227 |
| (0.5, 0.25, 0) | 1.2421 | 1.4422 | 1.7416 | 4.6296 | 5.0645 | 5.3181 |
| (0.062, −0.375, 0.125) | 1.3561 | 1.6741 | 2.0864 | 5.2348 | 5.4708 | 5.7939 |
| (0.188, 0.375, 0.5) | 1.4581 | 1.4998 | 2.0863 | 4.9089 | 5.2546 | 5.5997 |
| (0.312, −0.25, 0.25) | 1.3190 | 1.6478 | 1.8105 | 4.6353 | 5.2286 | 5.5099 |
| (0.062, −0.375, −0.125) | 1.2985 | 1.7265 | 2.0816 | 5.2730 | 5.4888 | 5.7390 |
| (0.312, −0.25, 0.375) | 1.3051 | 1.6225 | 1.8400 | 4.6367 | 5.2239 | 5.4564 |
| (0.375, −0.25, 0.5) | 1.2738 | 1.5184 | 1.7584 | 4.6381 | 5.0780 | 5.3721 |
| (0, 0.25, −0.25) | 1.4345 | 1.5661 | 2.0758 | 5.2088 | 5.4860 | 5.8218 |
| (0.188, −0.375, 0.375) | 1.4032 | 1.5740 | 2.0735 | 4.8788 | 5.3347 | 5.6231 |
| (0, 0.375, 0) | 1.2831 | 1.7458 | 2.0725 | 5.3484 | 5.5167 | 5.7327 |
| (0.312, 0.5, 0.25) | 1.3683 | 1.6068 | 1.8254 | 4.6488 | 5.1062 | 5.4953 |
| (0, 0.125, 0.5) | 1.2133 | 1.7654 | 2.0667 | 5.2692 | 5.5459 | 5.7890 |
| (0.375, −0.25, 0) | 1.2746 | 1.6057 | 1.6905 | 4.6509 | 5.1387 | 5.3879 |
| (0.312, 0.5, −0.375) | 1.2919 | 1.5382 | 1.8420 | 4.6534 | 5.1509 | 5.3967 |
| (0.062, 0.375, 0) | 1.2862 | 1.7483 | 2.0638 | 5.2843 | 5.4813 | 5.7249 |
| (0.5, 0.25, 0.125) | 1.2252 | 1.4735 | 1.7199 | 4.6541 | 5.0336 | 5.3002 |
| (0.125, 0.25, 0.25) | 1.3510 | 1.7043 | 2.0604 | 5.1557 | 5.4723 | 5.5887 |
| (0.062, −0.125, 0.5) | 1.2050 | 1.7645 | 2.0595 | 5.1999 | 5.5511 | 5.7534 |
| (0.062, 0.125, 0.5) | 1.2381 | 1.7556 | 2.0567 | 5.2314 | 5.4784 | 5.7851 |
| (0.375, −0.125, 0.125) | 1.2980 | 1.5966 | 1.7604 | 4.6627 | 5.2017 | 5.3748 |
| (0.375, −0.125, 0.25) | 1.3010 | 1.5794 | 1.7801 | 4.6643 | 5.1551 | 5.3852 |
| (0.5, 0.25, 0.25) | 1.2094 | 1.4997 | 1.6921 | 4.6647 | 5.0086 | 5.2881 |
| (0.375, 0.25, 0.5) | 1.3361 | 1.6021 | 1.7388 | 4.6661 | 5.1480 | 5.2667 |
| (0, 0.125, 0.375) | 1.2331 | 1.7692 | 2.0493 | 5.2870 | 5.5594 | 5.7993 |
| (0.312, 0.375, 0.375) | 1.3975 | 1.5856 | 1.8546 | 4.6688 | 5.1058 | 5.4429 |
| (0.375, 0.5, 0) | 1.2637 | 1.5245 | 1.7054 | 4.6697 | 4.9649 | 5.4241 |
| (0.375, 0.5, −0.25) | 1.2797 | 1.4481 | 1.7243 | 4.6702 | 4.9594 | 5.4016 |
| (0.438, −0.125, 0.125) | 1.2694 | 1.5098 | 1.7691 | 4.6702 | 5.0986 | 5.3839 |
| (0.125, −0.25, 0.25) | 1.4347 | 1.5968 | 2.0461 | 5.0488 | 5.4650 | 5.6940 |
| (0.125, 0.5, 0) | 1.3198 | 1.7353 | 2.0457 | 5.1343 | 5.4610 | 5.6296 |
| (0.062, 0.125, 0.375) | 1.2603 | 1.7719 | 2.0447 | 5.2529 | 5.5213 | 5.7718 |
| (0.312, 0.375, −0.375) | 1.3375 | 1.5437 | 1.8444 | 4.6737 | 5.1506 | 5.4181 |
| (0, 0.125, −0.375) | 1.2662 | 1.7259 | 2.0422 | 5.2351 | 5.5077 | 5.8118 |
| (0.062, −0.125, 0.375) | 1.2593 | 1.7384 | 2.0410 | 5.1803 | 5.5429 | 5.7730 |
| (0.438, −0.125, 0.25) | 1.2626 | 1.4970 | 1.7651 | 4.6810 | 5.0605 | 5.4054 |
| (0.438, 0.25, −0.25) | 1.2699 | 1.4653 | 1.7271 | 4.6824 | 4.9939 | 5.4449 |
| (0.438, −0.125, 0) | 1.2759 | 1.5221 | 1.7558 | 4.6868 | 5.1431 | 5.3049 |
| (0.125, 0.25, −0.25) | 1.4113 | 1.5698 | 2.0280 | 5.0500 | 5.3948 | 5.5786 |
| (0.125, −0.25, −0.25) | 1.3060 | 1.6829 | 2.0244 | 5.0692 | 5.4728 | 5.6512 |
| (0.312, −0.125, 0.25) | 1.3346 | 1.6479 | 1.8191 | 4.6953 | 5.2676 | 5.4072 |
| (0.438, 0.25, 0.125) | 1.2533 | 1.4941 | 1.7360 | 4.7044 | 4.9657 | 5.3386 |
| (0, 0, 0.5) | 1.1959 | 1.8273 | 2.0115 | 5.2686 | 5.5647 | 5.8258 |
| (0.438, 0.25, −0.125) | 1.2676 | 1.4357 | 1.7452 | 4.7096 | 4.9495 | 5.4366 |
| (0.062, 0, 0.5) | 1.2052 | 1.8189 | 2.0059 | 5.2156 | 5.5244 | 5.7920 |
| (0.438, 0.25, 0) | 1.2510 | 1.4499 | 1.7495 | 4.7165 | 4.9443 | 5.3836 |
| (0.5, 0.125, −0.125) | 1.2496 | 1.4611 | 1.7714 | 4.7219 | 5.0034 | 5.4178 |
| (0.25, 0.5, 0.5) | 1.3724 | 1.5469 | 1.9908 | 4.7235 | 5.2095 | 5.5418 |

BoltzTraP2 returned 2.2392 eV for the valence band's top and 4.4784 eV for the conduction band's bottom. Their difference is a gap of 2.239 eV, against 2.295 eV in the run that relaxed the cell, which had rVV10 and other settings. A semilocal gap is too narrow, and a hybrid functional widens it by mixing in exact exchange. In separate runs in our DFT code, the dielectric-dependent hybrid of r²SCAN made this state's gap 1.273 eV wider than r²SCAN did, so for transport the two sides were moved that much further apart. That matters only for carriers that heat excites across it, and leaves the masses as they are.

A series can swing between its points, so 40 further k-points beside the edges were calculated and kept out of the fit:

| k | V1 calculated | V1 fitted | C1 calculated | C1 fitted |
| --- | --- | --- | --- | --- |
| (0.004, 0.232, 0.489) | 2.1411 | 2.1412 | 5.2674 | 5.2674 |
| (−0.02, 0.237, −0.472) | 2.1411 | 2.1414 | 5.2408 | 5.2411 |
| (−0.012, 0.298, 0.429) | 2.1770 | 2.1765 | 5.2700 | 5.2702 |
| (−0.051, 0.338, −0.443) | 2.1878 | 2.1876 | 5.1877 | 5.1878 |
| (0.004, 0.482, 0.239) | 2.1770 | 2.1770 | 5.3030 | 5.3033 |
| (−0.02, 0.487, 0.278) | 2.1892 | 2.1892 | 5.2694 | 5.2693 |
| (−0.012, −0.452, 0.179) | 2.1428 | 2.1427 | 5.2957 | 5.2958 |
| (−0.051, −0.412, 0.307) | 2.1732 | 2.1732 | 5.1955 | 5.1957 |
| (0.004, 0.482, 0.489) | 2.2388 | 2.2388 | 5.2236 | 5.2235 |
| (−0.02, 0.487, −0.472) | 2.2369 | 2.2370 | 5.2182 | 5.2181 |
| (−0.012, −0.452, 0.429) | 2.2287 | 2.2287 | 5.2213 | 5.2213 |
| (−0.051, −0.412, −0.443) | 2.2168 | 2.2168 | 5.2154 | 5.2151 |
| (0.129, 0.482, 0.239) | 2.1248 | 2.1246 | 5.1218 | 5.1220 |
| (0.105, 0.487, 0.278) | 2.1585 | 2.1590 | 5.1580 | 5.1593 |
| (0.113, −0.452, 0.179) | 2.1070 | 2.1063 | 5.1544 | 5.1536 |
| (0.074, −0.412, 0.307) | 2.1718 | 2.1720 | 5.1730 | 5.1730 |
| (0.129, 0.482, 0.489) | 2.1747 | 2.1748 | 5.0341 | 5.0340 |
| (0.105, 0.487, −0.472) | 2.1939 | 2.1939 | 5.0839 | 5.0839 |
| (0.113, −0.452, 0.429) | 2.1839 | 2.1837 | 5.0742 | 5.0744 |
| (0.074, −0.412, −0.443) | 2.2029 | 2.2030 | 5.1549 | 5.1548 |
| (0.379, 0.482, 0.239) | 1.6755 | 1.6777 | 4.5458 | 4.5456 |
| (0.355, 0.487, 0.278) | 1.7336 | 1.7219 | 4.5641 | 4.5639 |
| (0.363, −0.452, 0.179) | 1.6898 | 1.6900 | 4.5688 | 4.5687 |
| (0.324, −0.412, 0.307) | 1.8086 | 1.8062 | 4.5839 | 4.5834 |
| (0.379, 0.482, 0.489) | 1.7240 | 1.7243 | 4.5365 | 4.5366 |
| (0.355, 0.487, −0.472) | 1.7672 | 1.7661 | 4.5690 | 4.5689 |
| (0.363, −0.452, 0.429) | 1.7488 | 1.7480 | 4.5323 | 4.5326 |
| (0.324, −0.412, −0.443) | 1.8247 | 1.8245 | 4.6185 | 4.6191 |
| (−0.496, 0.482, −0.011) | 1.6983 | 1.6984 | 4.5215 | 4.5215 |
| (0.48, 0.487, 0.028) | 1.6973 | 1.6978 | 4.5239 | 4.5240 |
| (0.488, −0.452, −0.071) | 1.6952 | 1.6953 | 4.5306 | 4.5306 |
| (0.449, −0.412, 0.057) | 1.6964 | 1.6984 | 4.5268 | 4.5268 |
| (−0.496, 0.482, 0.239) | 1.6802 | 1.6802 | 4.5101 | 4.5101 |
| (0.48, 0.487, 0.278) | 1.6737 | 1.6730 | 4.4921 | 4.4922 |
| (0.488, −0.452, 0.179) | 1.6925 | 1.6933 | 4.5020 | 4.5024 |
| (0.449, −0.412, 0.307) | 1.6857 | 1.6859 | 4.4843 | 4.4844 |
| (−0.496, 0.482, 0.489) | 1.6698 | 1.6699 | 4.4908 | 4.4908 |
| (0.48, 0.487, −0.472) | 1.6708 | 1.6708 | 4.4940 | 4.4941 |
| (0.488, −0.452, 0.429) | 1.6740 | 1.6739 | 4.4910 | 4.4910 |
| (0.449, −0.412, −0.443) | 1.6819 | 1.6824 | 4.5283 | 4.5285 |

Over all the bands, weighted by how near each level is to its edge, the root mean square miss is 0.3 meV. The series overshoots the calculated edges by 5 meV at most.

### Valleys and band edges

A valley is a minimum of a band's distance from the gap. Minima with a barrier of under 15 meV between them count as one valley, which is placed at a point of symmetry if it holds one, and its depth is that of its lowest point. These lie within 0.3 eV of their edge. Copies are those that symmetry makes, less any that are joined in that way, and more copies or bands hold more carriers at the same energy.

| Carriers | k | Depth (eV) | Copies | Bands |
| --- | --- | --- | --- | --- |
| holes | (0, 0.5, 0.5) | 0.000 | 1 | 1 |
| electrons | (0.5, 0.5, 0.5) | 0.000 | 1 | 1 |

The highest valence band is 0.58 eV wide among the calculated points, and the lowest conduction band 0.92 eV.

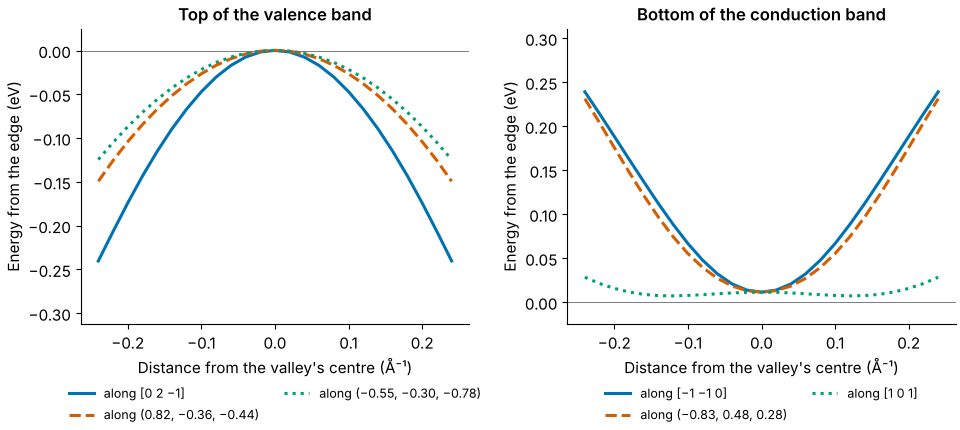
The interpolated bands of Sn4B6Pb5O18 (S83) near each edge, in r²SCAN, along the three principal axes of that side's conductivity. Thick lines are the band at the edge, and thin ones any of the next three that come into view. The two panels have their own scales.

The band at the holes' edge, in eV from that edge, through k = (0, 0.5, 0.5):

| Distance (Å⁻¹) | Along [0 2 −1] | Along (0.82, −0.36, −0.44) | Along (−0.55, −0.30, −0.78) |
| --- | --- | --- | --- |
| −0.24 | −0.2403 | −0.1493 | −0.1245 |
| −0.22 | −0.2067 | −0.1257 | −0.1050 |
| −0.20 | −0.1741 | −0.1041 | −0.0870 |
| −0.18 | −0.1433 | −0.0845 | −0.0706 |
| −0.16 | −0.1151 | −0.0669 | −0.0558 |
| −0.14 | −0.0895 | −0.0515 | −0.0427 |
| −0.12 | −0.0668 | −0.0380 | −0.0313 |
| −0.10 | −0.0470 | −0.0265 | −0.0216 |
| −0.08 | −0.0303 | −0.0169 | −0.0136 |
| −0.06 | −0.0171 | −0.0094 | −0.0075 |
| −0.04 | −0.0075 | −0.0040 | −0.0032 |
| −0.02 | −0.0017 | −0.0008 | −0.0006 |
| 0.00 | 0.0002 | 0.0002 | 0.0002 |
| 0.02 | −0.0017 | −0.0008 | −0.0006 |
| 0.04 | −0.0075 | −0.0040 | −0.0032 |
| 0.06 | −0.0171 | −0.0094 | −0.0075 |
| 0.08 | −0.0303 | −0.0169 | −0.0136 |
| 0.10 | −0.0470 | −0.0265 | −0.0216 |
| 0.12 | −0.0668 | −0.0380 | −0.0313 |
| 0.14 | −0.0895 | −0.0515 | −0.0427 |
| 0.16 | −0.1151 | −0.0669 | −0.0558 |
| 0.18 | −0.1433 | −0.0845 | −0.0706 |
| 0.20 | −0.1741 | −0.1041 | −0.0870 |
| 0.22 | −0.2067 | −0.1257 | −0.1050 |
| 0.24 | −0.2403 | −0.1493 | −0.1245 |

Its rise is its mean move away from the gap at ±0.04 Å⁻¹, and a parabola has m/mₑ = 3.81 eV Å² × k² over that rise. These masses are the fitted series' at this one point, and the next section's average over all the warm carriers.

| Along | Rise (meV) | Mass (mₑ) |
| --- | --- | --- |
| [0 2 −1] | 7.70 | 0.79 |
| (0.82, −0.36, −0.44) | 4.20 | 1.5 |
| (−0.55, −0.30, −0.78) | 3.40 | 1.8 |

The band at the electrons' edge, in eV from that edge, through k = (0.5, 0.5, 0.5):

| Distance (Å⁻¹) | Along [−1 −1 0] | Along (−0.83, 0.48, 0.28) | Along [1 0 1] |
| --- | --- | --- | --- |
| −0.24 | 0.2392 | 0.2313 | 0.0284 |
| −0.22 | 0.2142 | 0.2039 | 0.0212 |
| −0.20 | 0.1885 | 0.1758 | 0.0157 |
| −0.18 | 0.1626 | 0.1481 | 0.0116 |
| −0.16 | 0.1370 | 0.1214 | 0.0089 |
| −0.14 | 0.1120 | 0.0966 | 0.0075 |
| −0.12 | 0.0884 | 0.0744 | 0.0072 |
| −0.10 | 0.0667 | 0.0553 | 0.0077 |
| −0.08 | 0.0478 | 0.0395 | 0.0085 |
| −0.06 | 0.0323 | 0.0272 | 0.0096 |
| −0.04 | 0.0208 | 0.0184 | 0.0105 |
| −0.02 | 0.0138 | 0.0132 | 0.0112 |
| 0.00 | 0.0114 | 0.0114 | 0.0114 |
| 0.02 | 0.0138 | 0.0132 | 0.0112 |
| 0.04 | 0.0208 | 0.0184 | 0.0105 |
| 0.06 | 0.0323 | 0.0272 | 0.0096 |
| 0.08 | 0.0478 | 0.0395 | 0.0085 |
| 0.10 | 0.0667 | 0.0553 | 0.0077 |
| 0.12 | 0.0884 | 0.0744 | 0.0072 |
| 0.14 | 0.1120 | 0.0966 | 0.0075 |
| 0.16 | 0.1370 | 0.1214 | 0.0089 |
| 0.18 | 0.1626 | 0.1481 | 0.0116 |
| 0.20 | 0.1885 | 0.1758 | 0.0157 |
| 0.22 | 0.2142 | 0.2039 | 0.0212 |
| 0.24 | 0.2392 | 0.2313 | 0.0284 |

Its rises and masses are found in the same way.

| Along | Rise (meV) | Mass (mₑ) |
| --- | --- | --- |
| [−1 −1 0] | 9.40 | 0.65 |
| (−0.83, 0.48, 0.28) | 7.00 | 0.87 |
| [1 0 1] | −0.90 | bends towards the gap |

### Effective masses

The mass that counts for conduction averages over every valley and band that the carriers occupy. With one time τ between collisions, σ = ne²τ/m, so the calculated σ/τ and n give the tensor 1/m without any knowledge of τ.

For holes at 300 K, BoltzTraP2 returned these densities and conductivities, with σ/τ in 10¹⁶ S/(m s):

| Fermi level into the band (eV) | Holes per cm³ | xx | xy | xz | yy | yz | zz |
| --- | --- | --- | --- | --- | --- | --- | --- |
| −0.210 | 1.12×10¹⁶ | 0.0201 | 0.0011 | −0.0027 | 0.0314 | −0.0064 | 0.0213 |
| −0.190 | 2.42×10¹⁶ | 0.0436 | 0.0025 | −0.0058 | 0.0682 | −0.0138 | 0.0462 |
| −0.170 | 5.25×10¹⁶ | 0.0944 | 0.0053 | −0.0125 | 0.1477 | −0.0300 | 0.1001 |
| −0.150 | 1.14×10¹⁷ | 0.2046 | 0.0116 | −0.0271 | 0.3199 | −0.0649 | 0.2168 |
| −0.130 | 2.46×10¹⁷ | 0.4430 | 0.0251 | −0.0586 | 0.6926 | −0.1405 | 0.4694 |
| −0.110 | 5.32×10¹⁷ | 0.9576 | 0.0542 | −0.1267 | 1.4972 | −0.3037 | 1.0145 |
| −0.090 | 1.15×10¹⁸ | 2.0640 | 0.1169 | −0.2728 | 3.2260 | −0.6538 | 2.1855 |
| −0.070 | 2.46×10¹⁸ | 4.4201 | 0.2504 | −0.5836 | 6.9047 | −1.3973 | 4.6755 |
| −0.050 | 5.19×10¹⁸ | 9.3419 | 0.5296 | −1.2303 | 14.5764 | −2.9407 | 9.8611 |
| −0.030 | 1.07×10¹⁹ | 19.2500 | 1.0928 | −2.5225 | 29.9662 | −6.0081 | 20.2341 |
| −0.010 | 2.11×10¹⁹ | 37.9580 | 2.1600 | −4.9276 | 58.8281 | −11.6575 | 39.5770 |
| +0.010 | 3.91×10¹⁹ | 70.1181 | 4.0023 | −8.9605 | 107.8480 | −20.9452 | 72.0784 |
| +0.030 | 6.70×10¹⁹ | 119.6160 | 6.8482 | −14.9326 | 181.8670 | −34.2268 | 120.2200 |

Between those rows, the 1.0×10¹⁷ holes per cm³ of a net doping of 10¹⁷ have this σ/τ, in the same unit:

```
    0.1799     0.0102    -0.0238
    0.0102     0.2814    -0.0571
   -0.0238    -0.0571     0.1907
```

Dividing by ne²/mₑ = 0.2818, also in that unit, gives 1/m in 1/mₑ:

```
    0.639     0.036    -0.084
    0.036     0.999    -0.203
   -0.084    -0.203     0.677
```

Its principal masses are 0.90 along [0 2 −1], 1.5 along (0.82, −0.36, −0.44) and 1.9 along (0.55, 0.30, 0.78). The conductivity mass of grains side by side is their harmonic mean, 1.30 mₑ. The Fermi level lies 0.153 eV from the edge, inside the gap, where one parabolic band of free electrons would hold 6.66×10¹⁶ per cm³. The density-of-states mass is therefore (1.00×10¹⁷/6.66×10¹⁶)^(2/3) = 1.31 mₑ.

With four different tenths of the k-points left out of the fit, though never the two at the edges, the conductivity mass is 1.298, 1.298, 1.298 and 1.298. Its largest change, 0.0015 mₑ, is taken as the error from the sampling.

For electrons at 300 K, BoltzTraP2 returned these densities and conductivities, with σ/τ in 10¹⁶ S/(m s):

| Fermi level into the band (eV) | Electrons per cm³ | xx | xy | xz | yy | yz | zz |
| --- | --- | --- | --- | --- | --- | --- | --- |
| −0.220 | 1.10×10¹⁶ | 0.0335 | 0.0083 | −0.0036 | 0.0421 | 0.0036 | 0.0129 |
| −0.200 | 2.39×10¹⁶ | 0.0726 | 0.0180 | −0.0078 | 0.0912 | 0.0079 | 0.0279 |
| −0.180 | 5.17×10¹⁶ | 0.1573 | 0.0389 | −0.0169 | 0.1976 | 0.0171 | 0.0605 |
| −0.160 | 1.12×10¹⁷ | 0.3409 | 0.0843 | −0.0366 | 0.4281 | 0.0370 | 0.1310 |
| −0.140 | 2.43×10¹⁷ | 0.7382 | 0.1826 | −0.0792 | 0.9271 | 0.0800 | 0.2836 |
| −0.120 | 5.25×10¹⁷ | 1.5970 | 0.3950 | −0.1711 | 2.0055 | 0.1731 | 0.6135 |
| −0.100 | 1.13×10¹⁸ | 3.4467 | 0.8525 | −0.3683 | 4.3281 | 0.3735 | 1.3237 |
| −0.080 | 2.43×10¹⁸ | 7.4024 | 1.8310 | −0.7868 | 9.2940 | 0.8014 | 2.8411 |
| −0.060 | 5.18×10¹⁸ | 15.7350 | 3.8929 | −1.6536 | 19.7507 | 1.7003 | 6.0311 |
| −0.040 | 1.08×10¹⁹ | 32.7672 | 8.1102 | −3.3622 | 41.1061 | 3.5270 | 12.5256 |
| −0.020 | 2.17×10¹⁹ | 65.6926 | 16.2722 | −6.4207 | 82.3124 | 7.0185 | 24.9855 |
| 0.000 | 4.11×10¹⁹ | 123.8280 | 30.7094 | −11.0205 | 154.7910 | 13.0616 | 46.7091 |
| +0.020 | 7.17×10¹⁹ | 214.6760 | 53.3197 | −16.1765 | 267.2380 | 22.2346 | 80.0778 |

Between those rows, the 1.0×10¹⁷ electrons per cm³ of a net doping of 10¹⁷ have this σ/τ, in the same unit:

```
    0.3042     0.0752    -0.0326
    0.0752     0.3821     0.0330
   -0.0326     0.0330     0.1169
```

Dividing by ne²/mₑ = 0.2818, also in that unit, gives 1/m in 1/mₑ:

```
    1.080     0.267    -0.116
    0.267     1.356     0.117
   -0.116     0.117     0.415
```

Its principal masses are 0.66 along [1 1 0], 1.0 along (0.83, −0.48, −0.28) and 2.7 along [1 0 1]. The conductivity mass of grains side by side is their harmonic mean, 1.05 mₑ. The Fermi level lies 0.163 eV from the edge, inside the gap, where one parabolic band of free electrons would hold 4.59×10¹⁶ per cm³. The density-of-states mass is therefore (1.00×10¹⁷/4.59×10¹⁶)^(2/3) = 1.68 mₑ.

With four different tenths of the k-points left out of the fit, though never the two at the edges, the conductivity mass is 1.051, 1.053, 1.054 and 1.052. Its largest change, 0.0017 mₑ, is taken as the error from the sampling. BoltzTraP2's four fits and sums, for both carriers, took 9 s on 4 CPUs (AMD EPYC).

Hotter carriers reach further from the edge, where a band is no longer a parabola and other valleys begin:

| Carriers | T (K) | Lightest | Middle | Heaviest | Conductivity mass | Density-of-states mass |
| --- | --- | --- | --- | --- | --- | --- |
| holes | 300 | 0.904 | 1.50 | 1.86 | 1.30 | 1.31 |
| holes | 600 | 1.10 | 1.62 | 2.19 | 1.51 | 1.37 |
| holes | 900 | 1.39 | 1.80 | 2.73 | 1.83 | 1.43 |
| electrons | 300 | 0.658 | 1.04 | 2.72 | 1.05 | 1.68 |
| electrons | 600 | 0.735 | 1.18 | 2.82 | 1.17 | 1.56 |
| electrons | 900 | 0.863 | 1.34 | 3.14 | 1.35 | 1.51 |

### The undoped crystal

A band holds carriers as N = 2(m kT/2πħ²)^(3/2) levels at its edge would, with m the density-of-states mass above. Heat then excites nᵢ = √(N_c N_v) exp(−E_g/2kT) of each kind. The gap is 2.239 + 1.273 = 3.512 eV, with the correction from the dielectric-dependent hybrid of r²SCAN, and is kept at its value for atoms at rest. Hybrids differ in how much exact exchange they mix in, and so in the gap. In the calculation of this polymorph's optics, HSE06 widens it by 2.783 − 2.247 = 0.536 eV. That would multiply nᵢ at 300 K by exp((1.273 − 0.536) eV/2kT), which is about 1.6×10⁶, and shows how uncertain nᵢ is.

| T (K) | N_c (per cm³) | N_v (per cm³) | E_g/2kT | nᵢ (per cm³) | Fermi level above the valence top (eV) |
| --- | --- | --- | --- | --- | --- |
| 300 | 5.47×10¹⁹ | 3.77×10¹⁹ | 67.93 | 1.43×10⁻¹⁰ | 1.751 |
| 600 | 1.39×10²⁰ | 1.14×10²⁰ | 33.96 | 2.24×10⁵ | 1.751 |
| 900 | 2.41×10²⁰ | 2.22×10²⁰ | 22.64 | 3.39×10¹⁰ | 1.753 |

### The Hall effect

With one kind of carrier alone, a Hall measurement gives n/r in place of the carriers' density n. With one time between collisions, the factor r is 1 for a single parabolic band, and departs from it where bands are warped or where light and heavy carriers conduct together. The sums were taken on a mesh of 99×49×45. For each carrier, S is the sum of v²(−∂f/∂E) along an axis, in 1/mₑ, and A is that of the slopes times the band's curvature in the plane of two axes, in 1/mₑ². For a field along axis 3, r₃ = A₁₂/(S₁S₂), and likewise for the others. None is given where the carriers would have to move along an axis with a mass over 3, since they would hop. A time that changes with energy would raise r. The fit and these sums took 2 s on 16 CPUs (AMD EPYC).

For holes, axes 1, 2 and 3 lie along [0 2 −1], (0.82, −0.36, −0.44) and (−0.55, −0.30, −0.78).

| T (K) | Per cm³ | S₁ | S₂ | S₃ | A₂₃ | A₁₃ | A₁₂ | r₁ | r₂ | r₃ |
| --- | --- | --- | --- | --- | --- | --- | --- | --- | --- | --- |
| 300 | 10¹⁷ | 1.107 | 0.6681 | 0.5390 | 0.3605 | 0.5863 | 0.7355 | 1.00 | 0.98 | 0.99 |
| 300 | 10¹⁹ | 1.099 | 0.6662 | 0.5370 | 0.3582 | 0.5789 | 0.7275 | 1.00 | 0.98 | 0.99 |
| 300 | 10²⁰ | 1.030 | 0.6496 | 0.5175 | 0.3365 | 0.5118 | 0.6597 | 1.00 | 0.96 | 0.99 |
| 600 | 10¹⁷ | 0.9043 | 0.6078 | 0.4697 | 0.2890 | 0.3960 | 0.5450 | 1.02 | 0.94 | 0.99 |
| 600 | 10¹⁹ | 0.8985 | 0.6060 | 0.4677 | 0.2870 | 0.3906 | 0.5396 | 1.02 | 0.93 | 0.99 |
| 600 | 10²⁰ | 0.8476 | 0.5904 | 0.4498 | 0.2687 | 0.3430 | 0.4921 | 1.02 | 0.91 | 0.98 |
| 900 | 10¹⁷ | 0.7076 | 0.5337 | 0.3988 | 0.2215 | 0.2555 | 0.3887 | 1.06 | 0.92 | 1.03 |
| 900 | 10¹⁹ | 0.7033 | 0.5322 | 0.3972 | 0.2200 | 0.2522 | 0.3851 | 1.06 | 0.91 | 1.03 |
| 900 | 10²⁰ | 0.6648 | 0.5182 | 0.3834 | 0.2066 | 0.2230 | 0.3535 | 1.06 | 0.89 | 1.03 |

For electrons, axes 1, 2 and 3 lie along [−1 −1 0], (−0.83, 0.48, 0.28) and [1 0 1].

| T (K) | Per cm³ | S₁ | S₂ | S₃ | A₂₃ | A₁₃ | A₁₂ | r₁ | r₂ | r₃ |
| --- | --- | --- | --- | --- | --- | --- | --- | --- | --- | --- |
| 300 | 10¹⁷ | 1.520 | 0.9634 | 0.3670 | 0.1750 | 0.5066 | 1.445 | 0.50 | 0.91 | 0.99 |
| 300 | 10¹⁹ | 1.515 | 0.9582 | 0.3665 | 0.1680 | 0.5030 | 1.432 | 0.48 | 0.91 | 0.99 |
| 300 | 10²⁰ | 1.476 | 0.9124 | 0.3662 | 0.1145 | 0.4764 | 1.317 | 0.34 | 0.88 | 0.98 |
| 600 | 10¹⁷ | 1.358 | 0.8448 | 0.3610 | 0.08974 | 0.4176 | 1.133 | 0.30 | 0.85 | 0.99 |
| 600 | 10¹⁹ | 1.353 | 0.8415 | 0.3609 | 0.08738 | 0.4151 | 1.125 | 0.29 | 0.85 | 0.99 |
| 600 | 10²⁰ | 1.310 | 0.8117 | 0.3592 | 0.06875 | 0.3920 | 1.045 | 0.24 | 0.84 | 0.98 |
| 900 | 10¹⁷ | 1.148 | 0.7429 | 0.3333 | 0.06500 | 0.3242 | 0.8671 | 0.27 | 0.86 | 1.02 |
| 900 | 10¹⁹ | 1.143 | 0.7403 | 0.3327 | 0.06413 | 0.3219 | 0.8604 | 0.26 | 0.86 | 1.02 |
| 900 | 10²⁰ | 1.098 | 0.7173 | 0.3274 | 0.05736 | 0.3012 | 0.8001 | 0.25 | 0.85 | 1.02 |

### Limits

A mass's error bar is its largest change when a tenth of the k-points is left out of the fit. That covers the sampling alone, and not the functional or the model. Spin–orbit coupling is left out of S83, though heavy elements make up much of a band edge in the run that relaxed the cell, so that side's mass is uncertain. No Boltzmann mobility is given. It would need the static permittivity and the elastic constants of this cell from DFT. Whether the crystal can be doped is a question for its defects.
